# Simulated properties of Na9CaCu9Hg6Pd2Br36, polymorph S15

The nominal charges in Na9CaCu9Hg6Pd2Br36 are Na +1, Ca +2, Cu +1, Hg +2, Pd +2 and Br -1. A structure search gave the polymorphs and their orderings their names. “The learned potential” is the interatomic potential of that search. Our DFT code, like VASP, is a plane-wave DFT code. These logs supplement a report on the compound, whose other calculations supply the inputs that aren't derived here.

S15, an ordered state, as relaxed in r²SCAN+rVV10 with no U, in fractional coordinates:
P1; a 11.984, b 12.447, c 13.995, α 106.0, β 104.9, γ 111.2
Na 0.885 0.081 0.865
Na 0.878 0.409 0.868
Na 0.387 0.566 0.845
Na 0.235 0.764 0.528
Na 0.750 0.929 0.525
Na 0.722 0.243 0.515
Na 0.890 0.738 0.846
Na 0.566 0.072 0.179
Na 0.557 0.415 0.172
Ca 0.557 0.743 0.192
Cu 0.519 0.620 0.463
Cu 0.535 0.178 0.883
Cu 0.212 0.133 0.687
Cu 0.434 0.291 0.315
Cu 0.188 0.784 0.180
Cu 0.316 0.519 0.501
Cu 0.187 0.464 0.200
Cu 0.184 0.384 0.950
Cu 0.195 0.114 0.182
Hg 0.549 0.375 0.693
Hg 0.981 0.928 0.331
Hg 0.923 0.232 0.340
Hg 0.899 0.570 0.364
Hg 0.209 0.723 0.993
Hg 0.206 0.058 0.982
Pd 0.552 0.082 0.690
Pd 0.563 0.744 0.680
Br 0.985 0.989 0.020
Br 0.777 0.157 0.691
Br 0.490 0.805 0.525
Br 0.003 0.986 0.534
Br 0.015 0.342 0.020
Br 0.780 0.478 0.689
Br 0.472 0.129 0.532
Br 0.992 0.327 0.538
Br 0.980 0.667 0.026
Br 0.787 0.828 0.688
Br 0.460 0.431 0.490
Br 0.996 0.671 0.561
Br 0.337 0.657 0.672
Br 0.130 0.805 0.341
Br 0.808 0.474 0.167
Br 0.317 0.677 0.221
Br 0.334 0.018 0.702
Br 0.135 0.152 0.340
Br 0.784 0.788 0.148
Br 0.321 0.003 0.211
Br 0.311 0.328 0.672
Br 0.134 0.486 0.357
Br 0.802 0.139 0.142
Br 0.298 0.327 0.184
Br 0.647 0.317 0.341
Br 0.423 0.491 0.022
Br 0.137 0.162 0.835
Br 0.641 0.387 0.900
Br 0.649 0.657 0.356
Br 0.461 0.816 0.019
Br 0.124 0.490 0.832
Br 0.630 0.684 0.830
Br 0.667 0.995 0.349
Br 0.460 0.160 0.024
Br 0.146 0.823 0.842
Br 0.622 0.029 0.848
Na has 6 Br at 2.81–3.18 Å; Ca has 6 Br at 2.84–2.93 Å; Cu has 3 or 4 Br at 2.35–2.61 Å; Hg has 2 to 5 Br at 2.43–3.13 Å (uncounted ones from 3.04); Pd has 4 Br at 2.46–2.53 Å.
By those neighbours, the Na polyhedra share corners and edges with one another and form a three-dimensional network; no two Ca share an anion; the Cu polyhedra share corners with one another and form chains; the Hg polyhedra share corners with one another and form isolated groups; no two Pd share an anion. All the bonds between cations and anions together form a three-dimensional network.

A calculation below may use another cell or other axes, or relax the structure again.

## Magnetism of Na9CaCu9Hg6Pd2Br36, polymorph S15

These runs look for the magnetic ground state. They fix a Hubbard U, try several fillings of the open shells, and go on to compare spin orders where there are any to compare.

Starting structure, polymorph S15, as r²SCAN+rVV10 relaxed it
atoms  volume (Å³ an atom)
63     27.259

Our DFT code, linear response in r²SCAN+U, polymorph S15, in a first state, with U in = Pd 4.0 eV, cell repeated 1×1×1
Crystal: 63 atoms, lattice volume = 1717.317 Å³
Pd (atom 55 and its equivalents): n₀ = 9.1747, χ₀ = -0.2296 eV⁻¹, χ = -0.1062 eV⁻¹, U = 5.063 eV
Pd (atom 56 and its equivalents): n₀ = 9.1418, χ₀ = -0.2064 eV⁻¹, χ = -0.1056 eV⁻¹, U = 4.627 eV

U by element, polymorph S15. The U used comes from the state before the last search, as the mean over that element's sites, and the last column is how far it moves when recalculated in that search's lowest state
element  U used (eV)  from             change (eV)
Pd       4.84         linear response  no usable value

Occupation-matrix control in r²SCAN+U, polymorph S15, Pd with 8 electrons: 12 of 12 starts converged (the shell has 10 high-spin fillings), and the lowest 10 are listed
start                               above lowest (eV an ion)  gap (eV)  moments (μB)
↑ z2 xz yz x2-y2 xy, ↓ z2 xz xy     0.0000                    0.23      Pd +0.06,+0.00
↑ z2 xz yz x2-y2 xy, ↓ xz yz x2-y2  0.0000                    0.26      Pd -0.00,-0.00
↑ z2 xz yz x2-y2 xy, ↓ z2 x2-y2 xy  0.0000                    0.21      Pd +0.07,+0.00
↑ z2 xz yz x2-y2 xy, ↓ z2 yz x2-y2  0.0000                    0.25      Pd -0.03,-0.00
↑ z2 xz yz x2-y2 xy, ↓ z2 xz x2-y2  0.0000                    0.25      Pd +0.03,+0.00
↑ z2 xz yz xy, ↓ z2 xz yz xy        0.0000                    0.26      Pd +0.00,+0.00
↑ xz yz x2-y2 xy, ↓ xz yz x2-y2 xy  0.0000                    0.26      Pd +0.00,+0.00
↑ z2 xz yz x2-y2 xy, ↓ xz yz xy     0.0001                    0.20      Pd +0.09,+0.00
↑ z2 xz yz x2-y2 xy, ↓ z2 yz xy     0.0001                    0.20      Pd +0.09,+0.00
↑ z2 xz yz x2-y2 xy, ↓ z2 xz yz     0.0001                    0.20      Pd +0.09,+0.00

Our DFT code, U-ramping in r²SCAN+U, polymorph S15 (some columns)
ramp step   1: up U = 0.0000 eV  F+E_penalty+E_count = -272437.96488090 eV  (n_scf = 26, accepted)
ramp step   2: up U = 0.2500 eV  F+E_penalty+E_count = -272437.82285106 eV  (n_scf = 10, accepted)
ramp step   3: up U = 0.5000 eV  F+E_penalty+E_count = -272437.68139360 eV  (n_scf = 10, accepted)
ramp step   4: up U = 1.0000 eV  F+E_penalty+E_count = -272437.40013129 eV  (n_scf = 11, accepted)
ramp step   5: up U = 1.5000 eV  F+E_penalty+E_count = -272437.12097766 eV  (n_scf = 11, accepted)
ramp step   6: up U = 2.2500 eV  F+E_penalty+E_count = -272436.70599203 eV  (n_scf = 12, accepted)
ramp step   7: up U = 3.0000 eV  F+E_penalty+E_count = -272436.29527489 eV  (n_scf = 12, accepted)
ramp step   8: up U = 3.7500 eV  F+E_penalty+E_count = -272435.88864153 eV  (n_scf = 12, accepted)
ramp step   9: up U = 4.5000 eV  F+E_penalty+E_count = -272435.48597695 eV  (n_scf = 12, accepted)
ramp step  10: up U = 4.8400 eV  F+E_penalty+E_count = -272435.30472771 eV  (n_scf = 11, accepted)

The routes to the ground state at that U, polymorph S15. Each is named for its start, which the run is free to leave. The fillings tried have the nominal charge's count of electrons, or one within an electron of it. Where none of them beat the state that the search began with, an element's lowest filling is that state's
route                          E (eV)         gap (eV)  moments (μB)
lowest of all                  -272435.30471  0.26      Pd +0.00,-0.00
each element's lowest filling  -272435.30469  0.26      Pd +0.00,+0.00
Our code's search              -272435.30471  0.26      Pd +0.00,+0.00
U-ramping                      -272435.30471  0.26      Pd +0.00,-0.00

### Limits

An order is the lowest only among the collinear ones that were tried, and on the one state of the open shells that they started from. Any temperature is for classical spins with fitted couplings. For an open f shell that isn't half filled, those leave out the shell's large anisotropy, and the temperature is no prediction.

## Charges and bonding of Na9CaCu9Hg6Pd2Br36 in polymorph S15

It is one ordered structure, in space group P1.

Bader's analysis divides space at the surfaces across which the electron density has no gradient, so that each nucleus has a basin. The basins were found in the density of all electrons, rebuilt from the projector-augmented waves, with the weights of Yu and Trinkle in critic2. The smooth valence density was then added up in them, since a grid can't resolve the cusps at the nuclei.

The cell has 63 atoms, and these vectors in Å, which fix the axes x, y and z and all fractional coordinates: a₁ = (11.9839, 0.0013, 0.0010); a₂ = (-4.4930, 11.6079, 0.0001); a₃ = (-3.6008, -5.5254, 12.3440). The density is that of r²SCAN+rVV10 in VASP at 600 eV, on a 3×2×2 mesh of k-points, and is tabulated on a grid of 200×216×240 points.

```
       N       E                     dE             d eps       ncg     rms          rms(c)
DAV:   1    -0.996870482372E+03   -0.99687E+03   -0.15158E+01  7968   0.182E+01    0.123E+01
DAV:   2    -0.100085196713E+04   -0.39815E+01   -0.10203E+02  7504   0.426E+01    0.239E+01
DAV:   3    -0.998016588310E+03    0.28354E+01   -0.70224E+00  8112   0.155E+01    0.102E+01
DAV:   4    -0.996287658039E+03    0.17289E+01   -0.29731E+00  7840   0.187E+01    0.507E+00
DAV:   5    -0.996339708806E+03   -0.52051E-01   -0.40596E+00  8952   0.675E+00    0.258E+00
DAV:   6    -0.996294330753E+03    0.45378E-01   -0.39794E-01  8920   0.263E+00    0.170E+00
DAV:   7    -0.996263532360E+03    0.30798E-01   -0.11518E-01  9384   0.208E+00    0.110E+00
DAV:   8    -0.996257753046E+03    0.57793E-02   -0.75702E-02  8688   0.119E+00    0.860E-01
DAV:   9    -0.996249177205E+03    0.85758E-02   -0.39559E-02  9400   0.120E+00    0.417E-01
DAV:  10    -0.996250112125E+03   -0.93492E-03   -0.26870E-02  9240   0.550E-01    0.279E-01
DAV:  11    -0.996249768685E+03    0.34344E-03   -0.39995E-03  6936   0.322E-01    0.225E-01
DAV:  12    -0.996249666263E+03    0.10242E-03   -0.15867E-03  8240   0.147E-01    0.147E-01
DAV:  13    -0.996249426025E+03    0.24024E-03   -0.60187E-04  6416   0.160E-01    0.112E-01
DAV:  14    -0.996249310468E+03    0.11556E-03   -0.34020E-04  6856   0.105E-01    0.683E-02
DAV:  15    -0.996249239600E+03    0.70869E-04   -0.24465E-04  5912   0.809E-02    0.209E-02
DAV:  16    -0.996249227955E+03    0.11645E-04   -0.94367E-05  4744   0.334E-02
   1 F= -.99624923E+03 E0= -.99624923E+03  d E =-.849385E-13
```

This is critic2's table, with the atoms in order of atomic number. Volumes are in bohr³, each of 0.14818 Å³. The last column has the valence electrons in each basin, and the columns cp, ncp and mult, which label the sites, aren't used. Nor are Pop and Lap, the sums of the whole density and its Laplacian, which the cusps spoil.

```
* Integrated atomic properties
# Integrable properties 1 to 4
# Id   cp   ncp   Name  Z   mult     Volume            Pop             Lap          electrons
  1    1    1      Na   11  --   6.53536352E+01  1.00877561E+01  1.01979594E+00  6.13103458E+00
  2    2    2      Na   11  --   6.41921449E+01  1.00839810E+01 -7.82835101E-01  6.13237503E+00
  3    3    3      Na   11  --   6.38527809E+01  1.01336555E+01  6.58216436E-01  6.13350133E+00
  4    4    4      Na   11  --   6.55629997E+01  1.03119977E+01  5.12784431E+00  6.12915800E+00
  5    5    5      Na   11  --   6.44733090E+01  1.02373477E+01  1.43196811E+00  6.13322298E+00
  6    6    6      Na   11  --   6.48084532E+01  1.00787917E+01 -1.03569692E-01  6.13178934E+00
  7    7    7      Na   11  --   6.40469922E+01  1.01871245E+01  1.65737563E+00  6.13351061E+00
  8    8    8      Na   11  --   6.24906167E+01  1.01103360E+01 -8.76503602E-01  6.13683000E+00
  9    9    9      Na   11  --   6.31828511E+01  1.00836815E+01  6.13269005E-01  6.13538341E+00
  10   10   10     Ca   20  --   9.29004993E+01  1.82330384E+01 -1.40823938E+00  8.45316109E+00
  11   11   11     Cu   29  --   1.03443758E+02  2.89899042E+01 -1.32213447E+00  1.04910766E+01
  12   12   12     Cu   29  --   1.01620119E+02  2.78465207E+01  9.17211102E-01  1.04320553E+01
  13   13   13     Cu   29  --   1.06118941E+02  2.76144630E+01 -1.54311625E+00  1.04036225E+01
  14   14   14     Cu   29  --   1.04445473E+02  2.91135590E+01 -4.27545945E+00  1.05067291E+01
  15   15   15     Cu   29  --   9.39428519E+01  2.76775590E+01  2.00193096E+00  1.04074293E+01
  16   16   16     Cu   29  --   1.03956745E+02  3.11699584E+01  8.32747391E+00  1.04888126E+01
  17   17   17     Cu   29  --   1.05324178E+02  2.97565272E+01  7.70566367E+00  1.04384232E+01
  18   18   18     Cu   29  --   1.02168392E+02  3.00927695E+01 -1.85413217E+00  1.04553583E+01
  19   19   19     Cu   29  --   8.98986078E+01  2.77736120E+01 -6.60171978E-01  1.04536849E+01
  20   20   20     Br   35  --   2.46164400E+02  3.55999308E+01 -9.07480849E+00  7.51848093E+00
  21   21   21     Br   35  --   2.51886413E+02  3.50232102E+01 -5.34558540E+00  7.59774185E+00
  22   22   22     Br   35  --   2.13393418E+02  3.88773649E+01 -7.05706689E+00  7.48093275E+00
  23   23   23     Br   35  --   2.55346690E+02  3.46457569E+01 -2.85389641E+00  7.51122268E+00
  24   24   24     Br   35  --   2.45031923E+02  3.81240366E+01 -2.58139790E+00  7.63580295E+00
  25   25   25     Br   35  --   2.64740629E+02  3.57246621E+01  4.88517304E+00  7.57006867E+00
  26   26   26     Br   35  --   2.46735850E+02  3.43399573E+01 -4.32789989E+00  7.42498157E+00
  27   27   27     Br   35  --   2.67292918E+02  3.42744962E+01 -9.70762075E-01  7.41062606E+00
  28   28   28     Br   35  --   2.39591131E+02  4.03392809E+01  1.40701544E+01  7.50898734E+00
  29   29   29     Br   35  --   2.53583480E+02  3.45976381E+01  2.07394826E+00  7.53563443E+00
  30   30   30     Br   35  --   1.98990250E+02  3.47133117E+01 -5.33949764E+00  7.46854444E+00
  31   31   31     Br   35  --   2.71066823E+02  3.44722684E+01 -8.74791609E-01  7.37426580E+00
  32   32   32     Br   35  --   2.36654947E+02  3.45464786E+01  5.41289171E+00  7.45721993E+00
  33   33   33     Br   35  --   2.44048398E+02  3.90841114E+01  1.96285814E+00  7.55023862E+00
  34   34   34     Br   35  --   2.51495975E+02  3.42178139E+01 -1.29974088E+00  7.37295373E+00
  35   35   35     Br   35  --   2.25061129E+02  3.62959896E+01  1.38834775E-01  7.60061005E+00
  36   36   36     Br   35  --   2.20539758E+02  3.45254393E+01  9.82269129E-01  7.43498493E+00
  37   37   37     Br   35  --   2.30651680E+02  3.48067591E+01  5.33802569E+00  7.44941998E+00
  38   38   38     Br   35  --   2.65843068E+02  3.42142505E+01  5.26976950E-01  7.50586185E+00
  39   39   39     Br   35  --   2.24822374E+02  3.46720346E+01  2.24728842E+00  7.55557801E+00
  40   40   40     Br   35  --   2.34729861E+02  3.63289748E+01  6.81269450E-01  7.45603319E+00
  41   41   41     Br   35  --   2.20414439E+02  3.62328888E+01 -1.43279596E+01  7.55608251E+00
  42   42   42     Br   35  --   2.66246380E+02  3.44244334E+01  1.21441999E+00  7.40404428E+00
  43   43   43     Br   35  --   2.00843125E+02  3.43149261E+01 -3.53211977E+00  7.54174314E+00
  44   44   44     Br   35  --   2.52231420E+02  3.45016612E+01  4.00814693E+00  7.68869379E+00
  45   45   45     Br   35  --   2.52265724E+02  3.44650161E+01 -1.38857498E+00  7.72997146E+00
  46   46   46     Br   35  --   2.34947600E+02  3.42736307E+01 -3.39636495E-01  7.53559825E+00
  47   47   47     Br   35  --   2.38998856E+02  3.50028275E+01  1.95248693E+00  7.52268047E+00
  48   48   48     Br   35  --   2.57866740E+02  3.47097821E+01  6.32626319E-01  7.71693980E+00
  49   49   49     Br   35  --   2.62682897E+02  3.47300346E+01 -7.98136951E-01  7.60249115E+00
  50   50   50     Br   35  --   2.46580241E+02  3.71624229E+01  2.19329684E+00  7.57317815E+00
  51   51   51     Br   35  --   2.51439358E+02  3.49839990E+01 -2.13599867E+00  7.49771584E+00
  52   52   52     Br   35  --   2.79845471E+02  3.47706670E+01 -9.77652002E+00  7.81200377E+00
  53   53   53     Br   35  --   2.32528981E+02  3.45099773E+01 -1.74346433E+00  7.52952002E+00
  54   54   54     Br   35  --   2.56926741E+02  3.45853407E+01 -1.06408913E+00  7.48386440E+00
  55   55   55     Br   35  --   2.40119773E+02  3.44969809E+01 -1.21821107E+00  7.45315290E+00
  56   56   56     Pd   46  --   1.26043234E+02  4.40395860E+01  3.36705006E+00  1.75894390E+01
  57   57   57     Pd   46  --   1.23370063E+02  4.40339215E+01  7.09345433E-01  1.75593777E+01
  58   58   58     Hg   80  --   1.50211738E+02  7.73197781E+01 -4.90365914E+00  1.92958789E+01
  59   59   59     Hg   80  --   1.73159297E+02  7.65754160E+01  1.72541823E+01  1.93111817E+01
  60   60   60     Hg   80  --   1.70507596E+02  7.53537690E+01 -6.52957069E+00  1.93455238E+01
  61   61   61     Hg   80  --   1.75815003E+02  7.74266562E+01  4.10653615E+00  1.93647292E+01
  62   62   62     Hg   80  --   1.53529540E+02  7.61511456E+01 -1.90232253E+00  1.93767721E+01
  63   63   63     Hg   80  --   1.52997181E+02  7.54115917E+01 -1.00665742E+00  1.93620722E+01
------------------------------------------------------------------------------------------------
  Sum                            1.15890259E+04  2.18848280E+03  7.11675163E-12  5.80000003E+02
```

critic2 took 44.1 s, reading the grids included, with 16 threads (AMD EPYC).

The basins hold 580.000 of the cell's 580 valence electrons, and fill 1717.32 of its 1717.32 Å³. An atom's charge is the valence count that the calculation gives it, less the electrons N in its basin. Its radius is that of a sphere of the basin's volume.

| Site | Atoms | Fractional position | Valence | N | Charge (e) | Volume (Å³) | Radius (Å) |
| --- | --- | --- | --- | --- | --- | --- | --- |
| Na1 | 1 | 0.885 0.081 0.865 | 7 | 6.131 | +0.869 | 9.68 | 1.32 |
| Na2 | 1 | 0.878 0.409 0.868 | 7 | 6.132 | +0.868 | 9.51 | 1.31 |
| Na3 | 1 | 0.387 0.566 0.845 | 7 | 6.133 | +0.867 | 9.46 | 1.31 |
| Na4 | 1 | 0.235 0.764 0.528 | 7 | 6.129 | +0.871 | 9.72 | 1.32 |
| Na5 | 1 | 0.750 0.929 0.525 | 7 | 6.133 | +0.867 | 9.55 | 1.32 |
| Na6 | 1 | 0.722 0.243 0.515 | 7 | 6.132 | +0.868 | 9.60 | 1.32 |
| Na7 | 1 | 0.890 0.738 0.846 | 7 | 6.133 | +0.867 | 9.49 | 1.31 |
| Na8 | 1 | 0.566 0.072 0.179 | 7 | 6.137 | +0.863 | 9.26 | 1.30 |
| Na9 | 1 | 0.557 0.415 0.172 | 7 | 6.135 | +0.865 | 9.36 | 1.31 |
| Ca | 1 | 0.557 0.743 0.192 | 10 | 8.453 | +1.547 | 13.77 | 1.49 |
| Cu1 | 1 | 0.519 0.620 0.463 | 11 | 10.491 | +0.509 | 15.33 | 1.54 |
| Cu2 | 1 | 0.535 0.178 0.883 | 11 | 10.432 | +0.568 | 15.06 | 1.53 |
| Cu3 | 1 | 0.212 0.133 0.687 | 11 | 10.404 | +0.596 | 15.73 | 1.55 |
| Cu4 | 1 | 0.434 0.291 0.315 | 11 | 10.507 | +0.493 | 15.48 | 1.55 |
| Cu5 | 1 | 0.188 0.784 0.180 | 11 | 10.407 | +0.593 | 13.92 | 1.49 |
| Cu6 | 1 | 0.316 0.519 0.501 | 11 | 10.489 | +0.511 | 15.40 | 1.54 |
| Cu7 | 1 | 0.187 0.464 0.200 | 11 | 10.438 | +0.562 | 15.61 | 1.55 |
| Cu8 | 1 | 0.184 0.384 0.950 | 11 | 10.455 | +0.545 | 15.14 | 1.53 |
| Cu9 | 1 | 0.195 0.114 0.182 | 11 | 10.454 | +0.546 | 13.32 | 1.47 |
| Hg1 | 1 | 0.549 0.375 0.693 | 20 | 19.296 | +0.704 | 22.26 | 1.75 |
| Hg2 | 1 | 0.981 0.928 0.331 | 20 | 19.311 | +0.689 | 25.66 | 1.83 |
| Hg3 | 1 | 0.923 0.232 0.340 | 20 | 19.346 | +0.654 | 25.27 | 1.82 |
| Hg4 | 1 | 0.899 0.570 0.364 | 20 | 19.365 | +0.635 | 26.05 | 1.84 |
| Hg5 | 1 | 0.209 0.723 0.993 | 20 | 19.377 | +0.623 | 22.75 | 1.76 |
| Hg6 | 1 | 0.206 0.058 0.982 | 20 | 19.362 | +0.638 | 22.67 | 1.76 |
| Pd1 | 1 | 0.552 0.082 0.690 | 18 | 17.589 | +0.411 | 18.68 | 1.65 |
| Pd2 | 1 | 0.563 0.744 0.680 | 18 | 17.559 | +0.441 | 18.28 | 1.63 |
| Br1 | 1 | 0.985 0.989 0.020 | 7 | 7.519 | -0.519 | 36.48 | 2.06 |
| Br2 | 1 | 0.777 0.157 0.691 | 7 | 7.598 | -0.598 | 37.33 | 2.07 |
| Br3 | 1 | 0.490 0.805 0.525 | 7 | 7.481 | -0.481 | 31.62 | 1.96 |
| Br4 | 1 | 0.003 0.986 0.534 | 7 | 7.511 | -0.511 | 37.84 | 2.08 |
| Br5 | 1 | 0.015 0.342 0.020 | 7 | 7.636 | -0.636 | 36.31 | 2.05 |
| Br6 | 1 | 0.780 0.478 0.689 | 7 | 7.570 | -0.570 | 39.23 | 2.11 |
| Br7 | 1 | 0.472 0.129 0.532 | 7 | 7.425 | -0.425 | 36.56 | 2.06 |
| Br8 | 1 | 0.992 0.327 0.538 | 7 | 7.411 | -0.411 | 39.61 | 2.11 |
| Br9 | 1 | 0.980 0.667 0.026 | 7 | 7.509 | -0.509 | 35.50 | 2.04 |
| Br10 | 1 | 0.787 0.828 0.688 | 7 | 7.536 | -0.536 | 37.58 | 2.08 |
| Br11 | 1 | 0.460 0.431 0.490 | 7 | 7.468 | -0.468 | 29.49 | 1.92 |
| Br12 | 1 | 0.996 0.671 0.561 | 7 | 7.374 | -0.374 | 40.17 | 2.12 |
| Br13 | 1 | 0.337 0.657 0.672 | 7 | 7.457 | -0.457 | 35.07 | 2.03 |
| Br14 | 1 | 0.130 0.805 0.341 | 7 | 7.550 | -0.550 | 36.16 | 2.05 |
| Br15 | 1 | 0.808 0.474 0.167 | 7 | 7.373 | -0.373 | 37.27 | 2.07 |
| Br16 | 1 | 0.317 0.677 0.221 | 7 | 7.601 | -0.601 | 33.35 | 2.00 |
| Br17 | 1 | 0.334 0.018 0.702 | 7 | 7.435 | -0.435 | 32.68 | 1.98 |
| Br18 | 1 | 0.135 0.152 0.340 | 7 | 7.449 | -0.449 | 34.18 | 2.01 |
| Br19 | 1 | 0.784 0.788 0.148 | 7 | 7.506 | -0.506 | 39.39 | 2.11 |
| Br20 | 1 | 0.321 0.003 0.211 | 7 | 7.556 | -0.556 | 33.32 | 2.00 |
| Br21 | 1 | 0.311 0.328 0.672 | 7 | 7.456 | -0.456 | 34.78 | 2.03 |
| Br22 | 1 | 0.134 0.486 0.357 | 7 | 7.556 | -0.556 | 32.66 | 1.98 |
| Br23 | 1 | 0.802 0.139 0.142 | 7 | 7.404 | -0.404 | 39.45 | 2.11 |
| Br24 | 1 | 0.298 0.327 0.184 | 7 | 7.542 | -0.542 | 29.76 | 1.92 |
| Br25 | 1 | 0.647 0.317 0.341 | 7 | 7.689 | -0.689 | 37.38 | 2.07 |
| Br26 | 1 | 0.423 0.491 0.022 | 7 | 7.730 | -0.730 | 37.38 | 2.07 |
| Br27 | 1 | 0.137 0.162 0.835 | 7 | 7.536 | -0.536 | 34.82 | 2.03 |
| Br28 | 1 | 0.641 0.387 0.900 | 7 | 7.523 | -0.523 | 35.42 | 2.04 |
| Br29 | 1 | 0.649 0.657 0.356 | 7 | 7.717 | -0.717 | 38.21 | 2.09 |
| Br30 | 1 | 0.461 0.816 0.019 | 7 | 7.603 | -0.603 | 38.93 | 2.10 |
| Br31 | 1 | 0.124 0.490 0.832 | 7 | 7.573 | -0.573 | 36.54 | 2.06 |
| Br32 | 1 | 0.630 0.684 0.830 | 7 | 7.498 | -0.498 | 37.26 | 2.07 |
| Br33 | 1 | 0.667 0.995 0.349 | 7 | 7.812 | -0.812 | 41.47 | 2.15 |
| Br34 | 1 | 0.460 0.160 0.024 | 7 | 7.529 | -0.529 | 34.46 | 2.02 |
| Br35 | 1 | 0.146 0.823 0.842 | 7 | 7.484 | -0.484 | 38.07 | 2.09 |
| Br36 | 1 | 0.622 0.029 0.848 | 7 | 7.453 | -0.453 | 35.58 | 2.04 |

For an error bar the charges were found again in r²SCAN with lighter settings: 500 eV, a 1×1×1 mesh, a grid of 180×180×200 points and no rVV10.

```
* Integrated atomic properties
# Integrable properties 1 to 4
# Id   cp   ncp   Name  Z   mult     Volume            Pop             Lap          electrons
  1    1    1      Na   11  --   6.55079129E+01  1.00960616E+01  8.16900778E-01  6.12982879E+00
  2    2    2      Na   11  --   6.43491524E+01  1.00340951E+01  1.96647223E+00  6.13139985E+00
  3    3    3      Na   11  --   6.39247519E+01  1.01303077E+01  2.92590928E-01  6.13232774E+00
  4    4    4      Na   11  --   6.57239081E+01  1.00305717E+01 -1.83669508E+00  6.12797626E+00
  5    5    5      Na   11  --   6.45931540E+01  1.02336773E+01  5.53463852E-01  6.13198461E+00
  6    6    6      Na   11  --   6.49114869E+01  1.01581566E+01 -9.62075252E-01  6.13070174E+00
  7    7    7      Na   11  --   6.42118099E+01  1.00727195E+01 -6.80113761E-02  6.13256896E+00
  8    8    8      Na   11  --   6.26109937E+01  1.04709913E+01 -3.17022483E+00  6.13580413E+00
  9    9    9      Na   11  --   6.33463109E+01  1.00391374E+01  3.32495177E-01  6.13437630E+00
  10   10   10     Ca   20  --   9.30506802E+01  1.79697615E+01 -1.15621473E+00  8.45260266E+00
  11   11   11     Cu   29  --   1.03150507E+02  2.73631095E+01  2.68848888E-01  1.04854470E+01
  12   12   12     Cu   29  --   1.01097777E+02  2.74284142E+01 -1.32418152E+00  1.04237595E+01
  13   13   13     Cu   29  --   1.06082878E+02  2.75207561E+01 -3.10717650E+00  1.03998783E+01
  14   14   14     Cu   29  --   1.04675907E+02  3.03774909E+01 -9.55606428E+00  1.05055584E+01
  15   15   15     Cu   29  --   9.35220786E+01  2.94021065E+01  4.15472276E+00  1.03984376E+01
  16   16   16     Cu   29  --   1.04213026E+02  2.76583486E+01  1.25162302E+00  1.04893543E+01
  17   17   17     Cu   29  --   1.04960658E+02  2.73759497E+01 -8.27022844E-01  1.04349006E+01
  18   18   18     Cu   29  --   1.01975101E+02  3.47354260E+01 -7.26971534E+00  1.04499967E+01
  19   19   19     Cu   29  --   8.96610251E+01  2.73766885E+01  2.09558824E+00  1.04451261E+01
  20   20   20     Br   35  --   2.46329471E+02  4.10933014E+01  2.19260476E+01  7.52221761E+00
  21   21   21     Br   35  --   2.51870118E+02  3.46586499E+01 -8.59545660E-01  7.60093605E+00
  22   22   22     Br   35  --   2.13305104E+02  3.53860418E+01  2.25381090E+00  7.48225450E+00
  23   23   23     Br   35  --   2.55372219E+02  3.41104028E+01 -5.40691232E+00  7.51383598E+00
  24   24   24     Br   35  --   2.45098536E+02  3.43127948E+01 -1.72702556E+01  7.63708763E+00
  25   25   25     Br   35  --   2.64712540E+02  3.44704739E+01 -1.60523026E+00  7.57029745E+00
  26   26   26     Br   35  --   2.46557558E+02  3.42342081E+01  2.27797382E+00  7.42673301E+00
  27   27   27     Br   35  --   2.67344034E+02  3.42508626E+01  9.80042078E-01  7.41191677E+00
  28   28   28     Br   35  --   2.39803699E+02  3.48516782E+01 -2.01587768E+01  7.51306643E+00
  29   29   29     Br   35  --   2.53715236E+02  3.43743889E+01  6.69771246E-01  7.53916474E+00
  30   30   30     Br   35  --   1.98698538E+02  3.64062001E+01 -1.17452488E+00  7.47134843E+00
  31   31   31     Br   35  --   2.70989941E+02  3.42313874E+01  4.52993290E-01  7.37568206E+00
  32   32   32     Br   35  --   2.36761207E+02  3.40806013E+01  2.10569047E+00  7.46142933E+00
  33   33   33     Br   35  --   2.44046234E+02  3.54743594E+01 -8.65501032E+00  7.55274704E+00
  34   34   34     Br   35  --   2.51409719E+02  3.48925053E+01  6.64364580E+00  7.37323554E+00
  35   35   35     Br   35  --   2.25324604E+02  3.60261109E+01 -3.71748635E+00  7.60839717E+00
  36   36   36     Br   35  --   2.20930061E+02  3.71256304E+01  4.83796369E-01  7.44061363E+00
  37   37   37     Br   35  --   2.30895611E+02  3.56895114E+01  1.00306640E+00  7.45278424E+00
  38   38   38     Br   35  --   2.66096004E+02  3.43019540E+01  2.98694202E+00  7.50953493E+00
  39   39   39     Br   35  --   2.24804704E+02  3.41760671E+01  3.95527895E+00  7.56198612E+00
  40   40   40     Br   35  --   2.34800203E+02  3.53182594E+01  2.20248553E+00  7.45739510E+00
  41   41   41     Br   35  --   2.20657429E+02  3.41813826E+01  9.24344211E+00  7.56040416E+00
  42   42   42     Br   35  --   2.66352238E+02  3.39518235E+01  8.92715600E+00  7.40688966E+00
  43   43   43     Br   35  --   2.00802598E+02  3.73138165E+01  1.26952290E+00  7.54833304E+00
  44   44   44     Br   35  --   2.52345273E+02  3.47556666E+01 -3.14942233E+00  7.69053230E+00
  45   45   45     Br   35  --   2.52259719E+02  3.45309070E+01 -7.55637925E+00  7.73210285E+00
  46   46   46     Br   35  --   2.35065115E+02  3.45862589E+01 -8.88800098E-01  7.54308664E+00
  47   47   47     Br   35  --   2.39097901E+02  3.42893116E+01  3.52766424E+00  7.52565068E+00
  48   48   48     Br   35  --   2.57938649E+02  3.45457239E+01 -3.92714723E+00  7.71790940E+00
  49   49   49     Br   35  --   2.62679462E+02  3.89147392E+01 -6.91184349E+00  7.60357491E+00
  50   50   50     Br   35  --   2.46780351E+02  3.50288130E+01  3.73203742E+00  7.57946826E+00
  51   51   51     Br   35  --   2.51424229E+02  3.47821586E+01 -1.63508959E+00  7.49914550E+00
  52   52   52     Br   35  --   2.79650656E+02  3.67533095E+01  6.84922364E-01  7.81307124E+00
  53   53   53     Br   35  --   2.32554627E+02  3.96989694E+01  1.56160102E+01  7.53120652E+00
  54   54   54     Br   35  --   2.56803149E+02  3.43686252E+01  1.39214898E+00  7.48738067E+00
  55   55   55     Br   35  --   2.40188753E+02  3.42003887E+01 -2.48687668E+00  7.45599966E+00
  56   56   56     Pd   46  --   1.25878611E+02  4.41568172E+01 -6.08711763E-01  1.75824823E+01
  57   57   57     Pd   46  --   1.23111135E+02  4.56503361E+01  7.09916336E-01  1.75514182E+01
  58   58   58     Hg   80  --   1.50048961E+02  7.58111135E+01 -1.79203785E+00  1.92889319E+01
  59   59   59     Hg   80  --   1.72853088E+02  7.64163027E+01  1.22683261E+01  1.93036189E+01
  60   60   60     Hg   80  --   1.70380832E+02  8.07875680E+01 -5.22901726E+00  1.93395989E+01
  61   61   61     Hg   80  --   1.75718323E+02  7.78637091E+01  6.09312995E+00  1.93591496E+01
  62   62   62     Hg   80  --   1.53306306E+02  7.37273798E+01  1.18440004E+00  1.93703224E+01
  63   63   63     Hg   80  --   1.52693989E+02  7.50123233E+01 -2.01247745E+00  1.93550289E+01
------------------------------------------------------------------------------------------------
  Sum                            1.15890259E+04  2.18926660E+03 -5.48494583E-12  5.80000000E+02
```

critic2 took 31.5 s, reading the grids included, with 16 threads (AMD EPYC).

Then they were found with those settings in the hybrid HSE06.

```
       N       E                     dE             d eps       ncg     rms          rms(c)
DAV:   1    -0.200245691426E+03   -0.20025E+03   -0.75343E+00   960   0.177E+01    0.376E+00
DAV:   2    -0.200349010411E+03   -0.10332E+00   -0.26452E+00   864   0.107E+01    0.443E+00
DAV:   3    -0.200340193608E+03    0.88168E-02   -0.68028E-01  1088   0.409E+00    0.377E+00
DAV:   4    -0.200343066114E+03   -0.28725E-02   -0.15272E-01   816   0.126E+00    0.302E+00
DAV:   5    -0.200335033733E+03    0.80324E-02   -0.32423E-02   720   0.117E+00    0.202E+00
DAV:   6    -0.200333276278E+03    0.17575E-02   -0.17943E-02   768   0.410E-01    0.139E+00
DAV:   7    -0.200331845534E+03    0.14307E-02   -0.10099E-03   352   0.224E-01    0.104E+00
DAV:   8    -0.200330972925E+03    0.87261E-03   -0.16351E-03   352   0.153E-01    0.755E-01
DAV:   9    -0.200330579771E+03    0.39315E-03   -0.93848E-04   352   0.155E-01    0.567E-01
DAV:  10    -0.200330383060E+03    0.19671E-03   -0.84933E-04   352   0.128E-01    0.415E-01
DAV:  11    -0.200330285866E+03    0.97194E-04   -0.59660E-04   352   0.123E-01    0.308E-01
DAV:  12    -0.200330248043E+03    0.37823E-04   -0.53908E-04   352   0.932E-02    0.228E-01
DAV:  13    -0.200330239686E+03    0.83570E-05   -0.38997E-04   352   0.938E-02    0.169E-01
DAV:  14    -0.200330244721E+03   -0.50351E-05   -0.32746E-04   352   0.713E-02
   1 F= -.20033024E+03 E0= -.20033024E+03  d E =-.795241E-14
```

```
* Integrated atomic properties
# Integrable properties 1 to 4
# Id   cp   ncp   Name  Z   mult     Volume            Pop             Lap          electrons
  1    1    1      Na   11  --   6.57682840E+01  1.00997888E+01  6.85811136E-01  6.13337442E+00
  2    2    2      Na   11  --   6.46177802E+01  1.00380784E+01  1.92136326E+00  6.13513473E+00
  3    3    3      Na   11  --   6.41944471E+01  1.01341489E+01  2.81979828E-01  6.13598572E+00
  4    4    4      Na   11  --   6.59974694E+01  1.00341303E+01 -1.94008876E+00  6.13135568E+00
  5    5    5      Na   11  --   6.48769942E+01  1.02376586E+01  4.95895413E-01  6.13593625E+00
  6    6    6      Na   11  --   6.51900295E+01  1.01619342E+01 -8.63344656E-01  6.13453643E+00
  7    7    7      Na   11  --   6.44736288E+01  1.00764372E+01 -1.61286784E-01  6.13650780E+00
  8    8    8      Na   11  --   6.28339478E+01  1.04753430E+01 -3.34483449E+00  6.13995932E+00
  9    9    9      Na   11  --   6.36169738E+01  1.00430046E+01  1.55751707E-01  6.13779878E+00
  10   10   10     Ca   20  --   9.28272947E+01  1.79595251E+01 -1.09147170E+00  8.44263539E+00
  11   11   11     Cu   29  --   1.02068351E+02  2.73776139E+01  6.04842419E-01  1.05000068E+01
  12   12   12     Cu   29  --   1.00641965E+02  2.74713297E+01 -5.33446759E-01  1.04666935E+01
  13   13   13     Cu   29  --   1.05822582E+02  2.75721047E+01 -3.53386373E+00  1.04508641E+01
  14   14   14     Cu   29  --   1.03344607E+02  3.03861099E+01 -9.20739390E+00  1.05141027E+01
  15   15   15     Cu   29  --   9.33347272E+01  2.94463411E+01  4.54156075E+00  1.04426244E+01
  16   16   16     Cu   29  --   1.03163605E+02  2.76766490E+01  2.01497252E+00  1.05075836E+01
  17   17   17     Cu   29  --   1.04201554E+02  2.74052983E+01 -5.70621718E-01  1.04637412E+01
  18   18   18     Cu   29  --   1.01352027E+02  3.47693569E+01 -7.82567993E+00  1.04834671E+01
  19   19   19     Cu   29  --   8.95636578E+01  2.74151275E+01  2.30673130E+00  1.04833178E+01
  20   20   20     Br   35  --   2.46293147E+02  4.10866508E+01  2.14435226E+01  7.51592818E+00
  21   21   21     Br   35  --   2.51132411E+02  3.46420692E+01 -6.88962830E-01  7.58555783E+00
  22   22   22     Br   35  --   2.13403924E+02  3.53783074E+01  2.22756054E+00  7.47503703E+00
  23   23   23     Br   35  --   2.56153000E+02  3.41170641E+01 -5.78116486E+00  7.52000072E+00
  24   24   24     Br   35  --   2.45968780E+02  3.43159538E+01 -1.57514513E+01  7.63811798E+00
  25   25   25     Br   35  --   2.64705933E+02  3.44716768E+01 -1.32671516E+00  7.57230081E+00
  26   26   26     Br   35  --   2.46563767E+02  3.42265103E+01  1.98012402E+00  7.42002454E+00
  27   27   27     Br   35  --   2.68036234E+02  3.42579683E+01  9.94309596E-01  7.41915738E+00
  28   28   28     Br   35  --   2.39814306E+02  3.48448520E+01 -2.06065457E+01  7.50651289E+00
  29   29   29     Br   35  --   2.53409359E+02  3.43654440E+01  7.81015856E-01  7.53140857E+00
  30   30   30     Br   35  --   1.99609122E+02  3.64056154E+01 -1.72265141E+00  7.47025170E+00
  31   31   31     Br   35  --   2.71628429E+02  3.42403604E+01  2.51589362E-01  7.38463534E+00
  32   32   32     Br   35  --   2.36724997E+02  3.40740640E+01  2.02236427E+00  7.45527399E+00
  33   33   33     Br   35  --   2.44909604E+02  3.54819400E+01 -8.55816440E+00  7.56000798E+00
  34   34   34     Br   35  --   2.51975845E+02  3.48989016E+01  6.46638530E+00  7.37920175E+00
  35   35   35     Br   35  --   2.26258781E+02  3.60268477E+01 -4.02955530E+00  7.60835538E+00
  36   36   36     Br   35  --   2.20933789E+02  3.71155851E+01  1.05407603E+00  7.43074142E+00
  37   37   37     Br   35  --   2.32196189E+02  3.57000461E+01  1.93604073E-01  7.46299423E+00
  38   38   38     Br   35  --   2.66785094E+02  3.43119022E+01  3.06144165E+00  7.51966495E+00
  39   39   39     Br   35  --   2.25843901E+02  3.41789423E+01  4.36143337E+00  7.56462566E+00
  40   40   40     Br   35  --   2.35394875E+02  3.53200658E+01  1.02713835E+00  7.45872133E+00
  41   41   41     Br   35  --   2.21649901E+02  3.41843412E+01  6.08720367E+00  7.56236957E+00
  42   42   42     Br   35  --   2.67069971E+02  3.39594749E+01  8.53127593E+00  7.41464300E+00
  43   43   43     Br   35  --   2.01725099E+02  3.73096664E+01  1.97002115E-01  7.54323452E+00
  44   44   44     Br   35  --   2.52904712E+02  3.47584351E+01  6.77634124E-01  7.69264931E+00
  45   45   45     Br   35  --   2.52651719E+02  3.45332262E+01 -6.71862305E+00  7.73278284E+00
  46   46   46     Br   35  --   2.36057402E+02  3.45899691E+01 -8.68015165E-01  7.54608927E+00
  47   47   47     Br   35  --   2.39848983E+02  3.42963741E+01  3.64777589E+00  7.53231602E+00
  48   48   48     Br   35  --   2.58561665E+02  3.45483305E+01 -3.22294508E+00  7.71989561E+00
  49   49   49     Br   35  --   2.62661336E+02  3.89142152E+01 -7.70804151E+00  7.60377150E+00
  50   50   50     Br   35  --   2.47216618E+02  3.50303364E+01  3.76589088E+00  7.58076284E+00
  51   51   51     Br   35  --   2.51084709E+02  3.47741534E+01 -1.72180817E+00  7.49228380E+00
  52   52   52     Br   35  --   2.79864276E+02  3.67560389E+01  8.00879096E-01  7.81624908E+00
  53   53   53     Br   35  --   2.32787106E+02  3.96963118E+01  1.51896766E+01  7.52849702E+00
  54   54   54     Br   35  --   2.57049012E+02  3.43736249E+01  1.29336469E+00  7.49327607E+00
  55   55   55     Br   35  --   2.40122961E+02  3.41910572E+01 -1.97454745E+00  7.44731299E+00
  56   56   56     Pd   46  --   1.25181416E+02  4.41295642E+01 -7.83857634E-01  1.75556375E+01
  57   57   57     Pd   46  --   1.22620468E+02  4.56314381E+01  6.50422631E-01  1.75330101E+01
  58   58   58     Hg   80  --   1.48624979E+02  7.57713121E+01 -1.54823589E+00  1.92497860E+01
  59   59   59     Hg   80  --   1.71019932E+02  7.63786798E+01  1.13872483E+01  1.92666180E+01
  60   60   60     Hg   80  --   1.68874653E+02  8.07567981E+01 -7.53185142E+00  1.93096481E+01
  61   61   61     Hg   80  --   1.74016759E+02  7.78322459E+01  8.97301047E+00  1.93283479E+01
  62   62   62     Hg   80  --   1.51296292E+02  7.36644042E+01  1.50277841E+00  1.93081169E+01
  63   63   63     Hg   80  --   1.50504474E+02  7.49451440E+01 -1.96246746E+00  1.92885566E+01
------------------------------------------------------------------------------------------------
  Sum                            1.15890259E+04  2.18926589E+03 -2.71493938E-12  5.80000000E+02
```

The error bar is the root of the sum of the squares of the two changes in each element's mean. It covers the settings and the choice between these two functionals, and not the choice of how to divide space.

| Element | First run (e) | Lighter settings (e) | HSE06 (e) | ± |
| --- | --- | --- | --- | --- |
| Na | +0.867 | +0.868 | +0.864 | 0.004 |
| Ca | +1.547 | +1.547 | +1.557 | 0.010 |
| Cu | +0.547 | +0.552 | +0.521 | 0.031 |
| Hg | +0.657 | +0.664 | +0.708 | 0.045 |
| Pd | +0.426 | +0.433 | +0.456 | 0.024 |
| Br | -0.530 | -0.533 | -0.533 | 0.003 |

Hirshfeld's rule divides space otherwise. It shares the density at each point among the atoms in proportion to their free, neutral densities, and usually gives smaller charges. Here it was applied to the smooth valence density of the first run.

```
* Integrated atomic properties
# Integrable properties 1 to 4
# Id   cp   ncp   Name  Z   mult     Volume            Pop             Lap          electrons
  1    1    1      Na   11  --   1.61705758E+02  1.08254755E+01  1.54568304E+00  6.85363484E+00
  2    2    2      Na   11  --   1.54435755E+02  1.08276023E+01  1.56378283E+00  6.86040328E+00
  3    3    3      Na   11  --   1.60357778E+02  1.08762989E+01  1.54846030E+00  6.86041476E+00
  4    4    4      Na   11  --   1.64269653E+02  1.10621814E+01  1.63587311E+00  6.86408490E+00
  5    5    5      Na   11  --   1.60481405E+02  1.09681078E+01  1.48054984E+00  6.84890007E+00
  6    6    6      Na   11  --   1.63621564E+02  1.08219138E+01  1.53616582E+00  6.86003153E+00
  7    7    7      Na   11  --   1.62786629E+02  1.09350908E+01  1.57228720E+00  6.86620883E+00
  8    8    8      Na   11  --   1.52471474E+02  1.08557866E+01  1.50053886E+00  6.86670491E+00
  9    9    9      Na   11  --   1.46886820E+02  1.08251848E+01  1.50931461E+00  6.86090131E+00
  10   10   10     Ca   20  --   2.33834253E+02  1.96172790E+01  2.87352033E+00  9.79943926E+00
  11   11   11     Cu   29  --   1.30548576E+02  2.93741246E+01  1.30643995E-01  1.08704106E+01
  12   12   12     Cu   29  --   1.36265611E+02  2.82980150E+01  1.76517755E-01  1.08777928E+01
  13   13   13     Cu   29  --   1.47906616E+02  2.80705924E+01  1.60157363E-01  1.08527904E+01
  14   14   14     Cu   29  --   1.30021669E+02  2.94829677E+01  3.69314575E-02  1.08706264E+01
  15   15   15     Cu   29  --   1.29586695E+02  2.81261608E+01  1.96565158E-01  1.08507979E+01
  16   16   16     Cu   29  --   1.31465497E+02  3.15686166E+01  1.25647073E-01  1.08817745E+01
  17   17   17     Cu   29  --   1.39394880E+02  3.01898973E+01  1.40443630E-01  1.08652111E+01
  18   18   18     Cu   29  --   1.31471515E+02  3.05130509E+01  1.15668545E-01  1.08702621E+01
  19   19   19     Cu   29  --   1.20744786E+02  2.82007188E+01  1.67565858E-01  1.08751480E+01
  20   20   20     Br   35  --   2.07269661E+02  3.52136892E+01 -4.95563121E-01  7.14065452E+00
  21   21   21     Br   35  --   1.99174776E+02  3.45678883E+01 -6.95281581E-01  7.15445015E+00
  22   22   22     Br   35  --   1.82588266E+02  3.85048031E+01 -3.58480656E-01  7.11872097E+00
  23   23   23     Br   35  --   2.13557061E+02  3.42986908E+01 -3.74483834E-01  7.17174034E+00
  24   24   24     Br   35  --   1.98947754E+02  3.76539792E+01 -5.13503486E-01  7.17451315E+00
  25   25   25     Br   35  --   2.16096629E+02  3.53065386E+01 -6.69656583E-01  7.16188807E+00
  26   26   26     Br   35  --   2.16382164E+02  3.40737135E+01 -2.66094244E-01  7.16652554E+00
  27   27   27     Br   35  --   2.31651444E+02  3.40088614E+01 -3.24262559E-01  7.15278704E+00
  28   28   28     Br   35  --   2.02243841E+02  3.99583915E+01 -4.97783903E-01  7.13656543E+00
  29   29   29     Br   35  --   2.08579511E+02  3.42110631E+01 -5.34865289E-01  7.15968499E+00
  30   30   30     Br   35  --   1.75239893E+02  3.43490800E+01 -7.13789012E-02  7.11131477E+00
  31   31   31     Br   35  --   2.38032888E+02  3.42250169E+01 -2.62984832E-01  7.13526600E+00
  32   32   32     Br   35  --   2.03981291E+02  3.41958342E+01 -2.81300015E-01  7.11636800E+00
  33   33   33     Br   35  --   2.05871304E+02  3.87279664E+01 -4.47762194E-01  7.20079417E+00
  34   34   34     Br   35  --   2.21762034E+02  3.39675777E+01 -2.68515663E-01  7.13127642E+00
  35   35   35     Br   35  --   1.83035933E+02  3.58193669E+01 -6.13279233E-01  7.13442353E+00
  36   36   36     Br   35  --   1.90755298E+02  3.41988424E+01 -1.64728276E-01  7.11693205E+00
  37   37   37     Br   35  --   2.04801559E+02  3.45239359E+01 -2.50892689E-01  7.17209162E+00
  38   38   38     Br   35  --   2.23681406E+02  3.38455270E+01 -5.88921369E-01  7.14763956E+00
  39   39   39     Br   35  --   1.88486783E+02  3.42669803E+01 -4.09232011E-01  7.15753619E+00
  40   40   40     Br   35  --   2.02977323E+02  3.59991965E+01 -3.05293278E-01  7.13391960E+00
  41   41   41     Br   35  --   1.86922980E+02  3.58381916E+01 -3.26892381E-01  7.16795797E+00
  42   42   42     Br   35  --   2.31809408E+02  3.41597750E+01 -3.16900525E-01  7.14746394E+00
  43   43   43     Br   35  --   1.69974332E+02  3.38854622E+01 -3.15893910E-01  7.12038027E+00
  44   44   44     Br   35  --   2.00699435E+02  3.40123160E+01 -6.73606006E-01  7.20870932E+00
  45   45   45     Br   35  --   1.95604823E+02  3.39030426E+01 -8.85845385E-01  7.18077373E+00
  46   46   46     Br   35  --   1.93441101E+02  3.38698480E+01 -4.31506452E-01  7.13907352E+00
  47   47   47     Br   35  --   2.00452715E+02  3.46351057E+01 -4.00132834E-01  7.16229590E+00
  48   48   48     Br   35  --   1.99927624E+02  3.41519894E+01 -8.98595920E-01  7.17063082E+00
  49   49   49     Br   35  --   2.11577228E+02  3.42424011E+01 -8.47820518E-01  7.12734691E+00
  50   50   50     Br   35  --   2.03532400E+02  3.67390990E+01 -5.85426850E-01  7.15843218E+00
  51   51   51     Br   35  --   2.10655334E+02  3.46567748E+01 -4.10483224E-01  7.17973868E+00
  52   52   52     Br   35  --   2.08419248E+02  3.41682178E+01 -1.12784682E+00  7.22300975E+00
  53   53   53     Br   35  --   1.93230164E+02  3.41042412E+01 -4.67958919E-01  7.13344543E+00
  54   54   54     Br   35  --   2.20022326E+02  3.42693047E+01 -4.34019864E-01  7.17469268E+00
  55   55   55     Br   35  --   2.06335598E+02  3.41896858E+01 -2.27341526E-01  7.15405244E+00
  56   56   56     Pd   46  --   1.31137114E+02  4.41441145E+01 -7.19065019E-01  1.76794517E+01
  57   57   57     Pd   46  --   1.31101353E+02  4.41512168E+01 -7.17240631E-01  1.76616591E+01
  58   58   58     Hg   80  --   1.75643029E+02  7.76578722E+01  1.02501508E-01  1.96239849E+01
  59   59   59     Hg   80  --   1.99816936E+02  7.69045298E+01  7.33479810E-02  1.96292120E+01
  60   60   60     Hg   80  --   1.96087504E+02  7.56429125E+01 -4.72428384E-03  1.96233039E+01
  61   61   61     Hg   80  --   2.01264259E+02  7.76862470E+01 -6.85807711E-02  1.96128191E+01
  62   62   62     Hg   80  --   1.73158425E+02  7.64165859E+01  1.38922242E-02  1.96326021E+01
  63   63   63     Hg   80  --   1.74838764E+02  7.56978600E+01  4.80870739E-02  1.96383368E+01
------------------------------------------------------------------------------------------------
  Sum                            1.15890259E+04  2.18848280E+03 -8.80370915E-10  5.80000003E+02
```

critic2 took 80.0 s, reading the grids included, with 16 threads (AMD EPYC).

| Element | Valence | Mean N | Hirshfeld charge (e) | Bader charge (e) |
| --- | --- | --- | --- | --- |
| Na | 7 | 6.860 | +0.140 | +0.867 |
| Ca | 10 | 9.799 | +0.201 | +1.547 |
| Cu | 11 | 10.868 | +0.132 | +0.547 |
| Hg | 20 | 19.627 | +0.373 | +0.657 |
| Pd | 18 | 17.671 | +0.329 | +0.426 |
| Br | 7 | 7.154 | -0.154 | -0.530 |

The nominal charges are oxidation states that were assumed with the composition, and not calculated, so they need not be this structure's. Against them the mean Bader charges are Na +0.87 for +1 (87%), Ca +1.55 for +2 (77%), Cu +0.55 for +1 (55%), Hg +0.66 for +2 (33%), Pd +0.43 for +2 (21%) and Br -0.53 for -1 (53%).

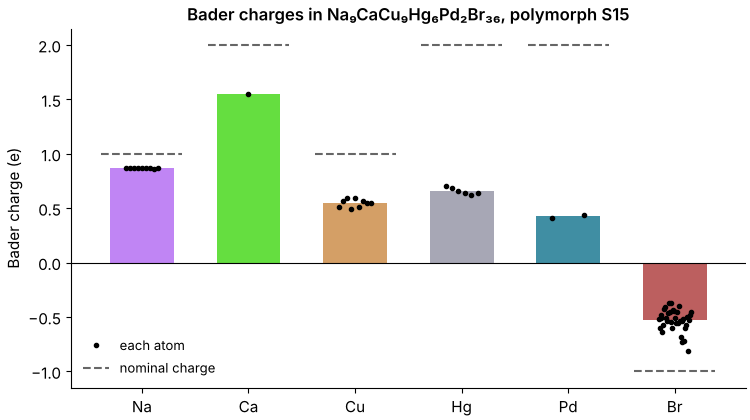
The Bader charge of each atom (dots) and each element's mean (bars), with the assumed nominal charges (dashed).

Neighbours are pairs with no third atom in the sphere that they span, and within 1.2 times either atom's nearest distance, with each distance scaled by the two covalent radii. A contact with under a fifth of the density of the densest one between the same elements is left out, as is one whose line dips twice. Along each pair's straight line the density of all electrons was interpolated, and its least value found. That lies close to the bond critical point of an unbent bond. It is low where closed shells touch, and higher where electrons are shared. Its place divides the distance into two radii.

| Pair | Distance (Å) | In the cell | Least density (e/Å³) | First radius (Å) | Second radius (Å) |
| --- | --- | --- | --- | --- | --- |
| Pd2–Br32 | 2.464 | 1 | 0.515 | 1.18 | 1.28 |
| Pd2–Br10 | 2.466 | 1 | 0.510 | 1.16 | 1.31 |
| Pd1–Br7 | 2.477 | 1 | 0.500 | 1.16 | 1.31 |
| Pd2–Br13 | 2.479 | 1 | 0.495 | 1.17 | 1.31 |
| Pd1–Br17 | 2.498 | 1 | 0.478 | 1.20 | 1.30 |
| Pd1–Br36 | 2.502 | 1 | 0.476 | 1.18 | 1.33 |
| Pd1–Br2 | 2.504 | 1 | 0.467 | 1.18 | 1.33 |
| Pd2–Br3 | 2.535 | 1 | 0.440 | 1.19 | 1.34 |
| Cu2–Br28 | 2.352 | 1 | 0.476 | 1.06 | 1.29 |
| Cu1–Br11 | 2.364 | 1 | 0.466 | 1.06 | 1.30 |
| Cu4–Br25 | 2.367 | 1 | 0.461 | 1.07 | 1.30 |
| Cu6–Br11 | 2.370 | 1 | 0.457 | 1.07 | 1.30 |
| Cu6–Br22 | 2.370 | 1 | 0.459 | 1.07 | 1.30 |
| Cu4–Br24 | 2.382 | 1 | 0.447 | 1.07 | 1.31 |
| Cu3–Br21 | 2.389 | 1 | 0.440 | 1.08 | 1.31 |
| Cu1–Br3 | 2.397 | 1 | 0.437 | 1.08 | 1.32 |
| Cu2–Br34 | 2.404 | 1 | 0.422 | 1.08 | 1.32 |
| Cu3–Br17 | 2.407 | 1 | 0.423 | 1.08 | 1.32 |
| Cu7–Br22 | 2.407 | 1 | 0.423 | 1.08 | 1.32 |
| Cu9–Br20 | 2.414 | 1 | 0.420 | 1.09 | 1.33 |
| Cu6–Br13 | 2.415 | 1 | 0.420 | 1.09 | 1.33 |
| Cu7–Br5 | 2.417 | 1 | 0.411 | 1.09 | 1.33 |
| Cu5–Br9 | 2.421 | 1 | 0.416 | 1.09 | 1.33 |
| Cu8–Br5 | 2.424 | 1 | 0.414 | 1.07 | 1.36 |
| Cu7–Br16 | 2.432 | 1 | 0.399 | 1.09 | 1.34 |
| Cu5–Br16 | 2.437 | 1 | 0.399 | 1.10 | 1.34 |
| Cu1–Br29 | 2.438 | 1 | 0.397 | 1.07 | 1.37 |
| Cu2–Br36 | 2.439 | 1 | 0.401 | 1.10 | 1.34 |
| Cu4–Br11 | 2.446 | 1 | 0.392 | 1.10 | 1.35 |
| Cu3–Br4 | 2.450 | 1 | 0.385 | 1.10 | 1.35 |
| Cu3–Br27 | 2.451 | 1 | 0.385 | 1.10 | 1.35 |
| Cu8–Br26 | 2.455 | 1 | 0.383 | 1.08 | 1.37 |
| Cu5–Br20 | 2.456 | 1 | 0.386 | 1.11 | 1.35 |
| Cu9–Br24 | 2.470 | 1 | 0.377 | 1.11 | 1.36 |
| Cu9–Br18 | 2.480 | 1 | 0.365 | 1.09 | 1.39 |
| Cu5–Br14 | 2.486 | 1 | 0.356 | 1.09 | 1.39 |
| Cu9–Br1 | 2.489 | 1 | 0.360 | 1.10 | 1.39 |
| Cu8–Br31 | 2.494 | 1 | 0.358 | 1.10 | 1.40 |
| Cu7–Br24 | 2.513 | 1 | 0.336 | 1.13 | 1.38 |
| Cu8–Br27 | 2.548 | 1 | 0.320 | 1.12 | 1.43 |
| Cu2–Br17 | 2.609 | 1 | 0.286 | 1.17 | 1.43 |
| Hg4–Br15 | 2.434 | 1 | 0.626 | 1.22 | 1.22 |
| Hg4–Br12 | 2.436 | 1 | 0.623 | 1.22 | 1.22 |
| Hg3–Br23 | 2.460 | 1 | 0.591 | 1.23 | 1.23 |
| Hg3–Br8 | 2.466 | 1 | 0.585 | 1.23 | 1.23 |
| Hg2–Br19 | 2.581 | 1 | 0.458 | 1.26 | 1.32 |
| Hg1–Br21 | 2.614 | 1 | 0.438 | 1.28 | 1.33 |
| Hg1–Br6 | 2.625 | 1 | 0.428 | 1.29 | 1.34 |
| Hg2–Br4 | 2.643 | 1 | 0.406 | 1.30 | 1.35 |
| Hg6–Br34 | 2.666 | 1 | 0.392 | 1.31 | 1.36 |
| Hg2–Br18 | 2.675 | 1 | 0.382 | 1.31 | 1.36 |
| Hg5–Br30 | 2.697 | 1 | 0.370 | 1.32 | 1.38 |
| Hg6–Br1 | 2.725 | 1 | 0.354 | 1.34 | 1.39 |
| Hg2–Br14 | 2.730 | 1 | 0.341 | 1.34 | 1.39 |
| Hg6–Br35 | 2.744 | 1 | 0.336 | 1.34 | 1.40 |
| Hg5–Br9 | 2.763 | 1 | 0.331 | 1.35 | 1.41 |
| Hg5–Br31 | 2.764 | 1 | 0.324 | 1.35 | 1.41 |
| Hg1–Br28 | 2.767 | 1 | 0.321 | 1.36 | 1.41 |
| Hg5–Br35 | 2.795 | 1 | 0.303 | 1.37 | 1.43 |
| Hg6–Br27 | 2.815 | 1 | 0.292 | 1.38 | 1.44 |
| Hg1–Br7 | 2.901 | 1 | 0.248 | 1.42 | 1.48 |
| Hg1–Br11 | 3.126 | 1 | 0.154 | 1.53 | 1.59 |
| Cu5–Hg5 | 2.630 | 1 | 0.312 | 1.21 | 1.42 |
| Cu9–Hg6 | 2.737 | 1 | 0.251 | 1.26 | 1.48 |
| Cu1–Cu6 | 2.572 | 1 | 0.247 | 1.29 | 1.29 |
| Cu4–Cu9 | 2.639 | 1 | 0.216 | 1.29 | 1.35 |
| Cu2–Pd1 | 2.721 | 1 | 0.233 | 1.25 | 1.47 |
| Cu1–Pd2 | 2.804 | 1 | 0.204 | 1.32 | 1.49 |
| Cu6–Pd2 | 3.037 | 1 | 0.147 | 1.43 | 1.61 |
| Ca–Br19 | 2.838 | 1 | 0.193 | 1.25 | 1.59 |
| Ca–Br33 | 2.859 | 1 | 0.180 | 1.29 | 1.57 |
| Ca–Br16 | 2.867 | 1 | 0.177 | 1.29 | 1.58 |
| Ca–Br26 | 2.888 | 1 | 0.173 | 1.27 | 1.62 |
| Ca–Br29 | 2.925 | 1 | 0.158 | 1.29 | 1.64 |
| Ca–Br30 | 2.926 | 1 | 0.159 | 1.29 | 1.64 |
| Na5–Br4 | 2.814 | 1 | 0.099 | 1.13 | 1.69 |
| Na9–Br15 | 2.848 | 1 | 0.096 | 1.11 | 1.74 |
| Na3–Br32 | 2.852 | 1 | 0.092 | 1.14 | 1.71 |
| Na5–Br33 | 2.858 | 1 | 0.090 | 1.14 | 1.71 |
| Na2–Br5 | 2.859 | 1 | 0.090 | 1.14 | 1.72 |
| Na9–Br34 | 2.860 | 1 | 0.090 | 1.14 | 1.72 |
| Na3–Br26 | 2.865 | 1 | 0.089 | 1.15 | 1.72 |
| Na7–Br32 | 2.870 | 1 | 0.088 | 1.15 | 1.72 |
| Na8–Br23 | 2.875 | 1 | 0.090 | 1.12 | 1.75 |
| Na4–Br14 | 2.876 | 1 | 0.086 | 1.15 | 1.73 |
| Na3–Br31 | 2.878 | 1 | 0.086 | 1.15 | 1.73 |
| Na8–Br25 | 2.885 | 1 | 0.087 | 1.13 | 1.76 |
| Na9–Br26 | 2.885 | 1 | 0.085 | 1.15 | 1.73 |
| Na4–Br12 | 2.886 | 1 | 0.088 | 1.13 | 1.76 |
| Na7–Br35 | 2.886 | 1 | 0.088 | 1.13 | 1.76 |
| Na6–Br25 | 2.887 | 1 | 0.085 | 1.15 | 1.73 |
| Na1–Br5 | 2.896 | 1 | 0.083 | 1.16 | 1.74 |
| Na1–Br36 | 2.898 | 1 | 0.084 | 1.13 | 1.77 |
| Na8–Br34 | 2.904 | 1 | 0.080 | 1.16 | 1.74 |
| Na8–Br30 | 2.907 | 1 | 0.080 | 1.16 | 1.74 |
| Na3–Br21 | 2.909 | 1 | 0.081 | 1.13 | 1.77 |
| Na5–Br10 | 2.912 | 1 | 0.081 | 1.14 | 1.78 |
| Na6–Br8 | 2.912 | 1 | 0.083 | 1.14 | 1.78 |
| Na1–Br1 | 2.923 | 1 | 0.079 | 1.14 | 1.78 |
| Na6–Br7 | 2.924 | 1 | 0.081 | 1.14 | 1.78 |
| Na2–Br28 | 2.925 | 1 | 0.081 | 1.14 | 1.78 |
| Na7–Br6 | 2.926 | 1 | 0.077 | 1.14 | 1.78 |
| Na2–Br9 | 2.930 | 1 | 0.077 | 1.14 | 1.79 |
| Na5–Br3 | 2.931 | 1 | 0.076 | 1.14 | 1.79 |
| Na4–Br3 | 2.933 | 1 | 0.075 | 1.14 | 1.79 |
| Na8–Br33 | 2.934 | 1 | 0.076 | 1.14 | 1.79 |
| Na4–Br13 | 2.944 | 1 | 0.075 | 1.15 | 1.80 |
| Na8–Br20 | 2.944 | 1 | 0.074 | 1.15 | 1.80 |
| Na7–Br10 | 2.945 | 1 | 0.074 | 1.15 | 1.80 |
| Na6–Br6 | 2.950 | 1 | 0.073 | 1.15 | 1.80 |
| Na2–Br6 | 2.953 | 1 | 0.076 | 1.15 | 1.80 |
| Na7–Br9 | 2.956 | 1 | 0.073 | 1.15 | 1.80 |
| Na6–Br2 | 2.960 | 1 | 0.072 | 1.15 | 1.81 |
| Na7–Br1 | 2.969 | 1 | 0.071 | 1.16 | 1.81 |
| Na3–Br13 | 2.970 | 1 | 0.069 | 1.16 | 1.81 |
| Na9–Br24 | 2.971 | 1 | 0.071 | 1.16 | 1.81 |
| Na2–Br31 | 2.973 | 1 | 0.069 | 1.16 | 1.81 |
| Na4–Br17 | 2.973 | 1 | 0.068 | 1.16 | 1.81 |
| Na9–Br29 | 2.973 | 1 | 0.070 | 1.16 | 1.81 |
| Na2–Br2 | 2.978 | 1 | 0.069 | 1.16 | 1.82 |
| Na5–Br2 | 2.978 | 1 | 0.069 | 1.16 | 1.82 |
| Na1–Br2 | 2.990 | 1 | 0.068 | 1.17 | 1.82 |
| Na1–Br10 | 2.997 | 1 | 0.069 | 1.17 | 1.83 |
| Na1–Br27 | 3.000 | 1 | 0.065 | 1.17 | 1.83 |
| Na6–Br33 | 3.020 | 1 | 0.061 | 1.18 | 1.84 |
| Na3–Br30 | 3.021 | 1 | 0.062 | 1.18 | 1.84 |
| Na9–Br25 | 3.080 | 1 | 0.057 | 1.20 | 1.88 |
| Na5–Br29 | 3.110 | 1 | 0.052 | 1.21 | 1.90 |
| Na4–Br22 | 3.177 | 1 | 0.046 | 1.24 | 1.94 |
| Na9–Cu4 | 3.194 | 1 | 0.043 | 1.28 | 1.92 |
| Na4–Cu6 | 3.477 | 1 | 0.035 | 1.36 | 2.12 |
| Na4–Hg4 | 3.538 | 1 | 0.036 | 1.34 | 2.19 |
| Na9–Ca | 4.019 | 1 | 0.031 | 1.45 | 2.57 |

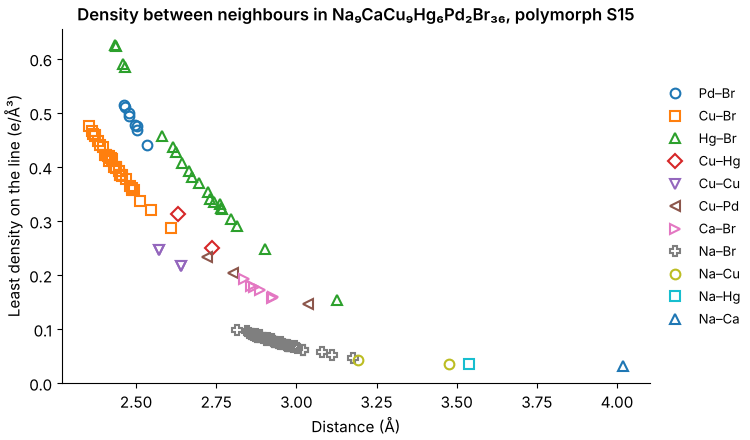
The least electron density on the straight line between each pair of neighbours, against their distance.

This is the density in e/Å³ along the densest contact of each pair of elements, against the share of the way from the first atom to the second.

| Share | Pd–Br, 2.46 Å | Cu–Br, 2.35 Å | Hg–Br, 2.43 Å | Cu–Hg, 2.63 Å | Cu–Cu, 2.57 Å | Cu–Pd, 2.72 Å | Ca–Br, 2.84 Å | Na–Br, 2.81 Å | Na–Cu, 3.19 Å | Na–Hg, 3.54 Å | Na–Ca, 4.02 Å |
| --- | --- | --- | --- | --- | --- | --- | --- | --- | --- | --- | --- |
| 0.15 | 16.2 | 26.9 | 34.4 | 18.6 | 20.6 | 17.2 | 5.73 | 6.47 | 4.14 | 2.75 | 1.56 |
| 0.20 | 9.56 | 10.4 | 14.2 | 6.3 | 7.13 | 5.57 | 3.64 | 2.14 | 1.18 | 0.691 | 0.337 |
| 0.25 | 4.8 | 3.85 | 6.78 | 2.26 | 2.56 | 1.94 | 1.83 | 0.719 | 0.351 | 0.189 | 0.0878 |
| 0.30 | 2.23 | 1.58 | 3.15 | 0.984 | 1.08 | 0.817 | 0.835 | 0.265 | 0.119 | 0.0659 | 0.0385 |
| 0.35 | 1.12 | 0.801 | 1.58 | 0.539 | 0.557 | 0.428 | 0.393 | 0.126 | 0.0551 | 0.0388 | 0.0313 |
| 0.40 | 0.676 | 0.536 | 0.933 | 0.366 | 0.349 | 0.28 | 0.227 | 0.099 | 0.043 | 0.0371 | 0.0324 |
| 0.45 | 0.529 | 0.476 | 0.686 | 0.314 | 0.268 | 0.235 | 0.193 | 0.122 | 0.048 | 0.0446 | 0.035 |
| 0.50 | 0.525 | 0.526 | 0.626 | 0.329 | 0.247 | 0.245 | 0.23 | 0.18 | 0.0615 | 0.0598 | 0.0372 |
| 0.55 | 0.607 | 0.654 | 0.677 | 0.418 | 0.266 | 0.312 | 0.32 | 0.279 | 0.0857 | 0.0884 | 0.0389 |
| 0.60 | 0.768 | 0.856 | 0.815 | 0.643 | 0.344 | 0.479 | 0.471 | 0.438 | 0.129 | 0.145 | 0.042 |
| 0.65 | 1.01 | 1.14 | 1.03 | 1.15 | 0.551 | 0.873 | 0.71 | 0.686 | 0.207 | 0.267 | 0.0546 |
| 0.70 | 1.38 | 1.57 | 1.38 | 2.34 | 1.07 | 1.79 | 1.05 | 1.05 | 0.393 | 0.565 | 0.109 |
| 0.75 | 2.17 | 2.6 | 2.21 | 5.15 | 2.55 | 3.97 | 1.58 | 1.6 | 0.905 | 1.37 | 0.322 |
| 0.80 | 5.47 | 6.92 | 5.78 | 11.3 | 7.12 | 8.57 | 2.99 | 3.1 | 2.66 | 3.82 | 1.06 |
| 0.85 | 22.4 | 27.4 | 23.6 | 26 | 20.5 | 15.1 | 11.4 | 11.9 | 9.65 | 11.1 | 3.09 |

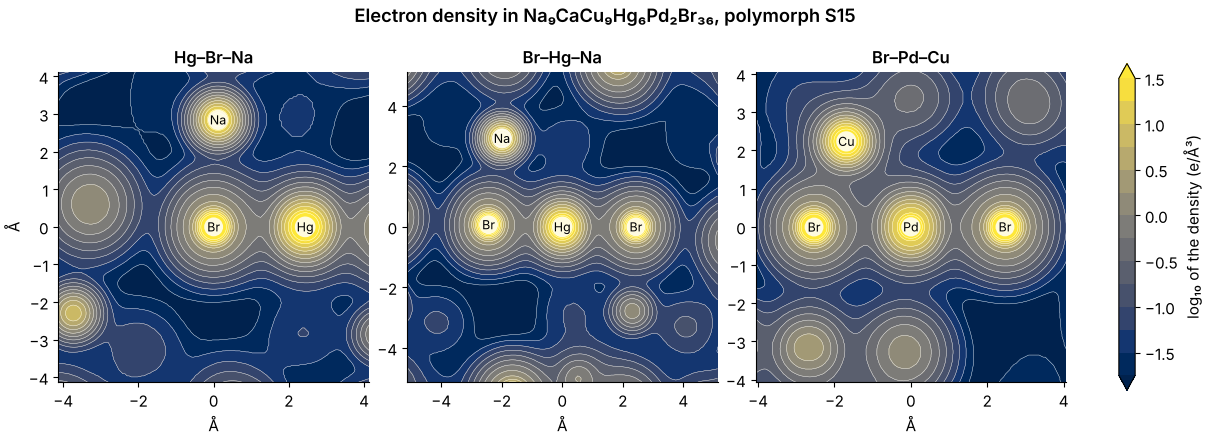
The density of all electrons in planes through Hg–Br–Na, Br–Hg–Na and Br–Pd–Cu, with contours a quarter of a decade apart. Atoms within 0.35 Å of a plane are labelled.

The electron localisation function, ELF, is near 1 where electrons pair, 0.5 in a uniform gas, and near 0 between closed shells. It was found from the smooth valence orbitals on a grid of 72×80×84 points, so it is only qualitative near a nucleus, and means nothing inside the cores. These are its values along the same lines.

| Share | Pd–Br | Cu–Br | Hg–Br | Cu–Hg | Cu–Cu | Cu–Pd | Ca–Br | Na–Br | Na–Cu | Na–Hg | Na–Ca |
| --- | --- | --- | --- | --- | --- | --- | --- | --- | --- | --- | --- |
| 0.25 | 0.51 | 0.12 | 0.53 | 0.19 | 0.19 | 0.20 | 0.84 | 0.31 | 0.25 | 0.13 | 0.04 |
| 0.30 | 0.36 | 0.16 | 0.43 | 0.23 | 0.23 | 0.20 | 0.69 | 0.14 | 0.05 | 0.01 | 0.01 |
| 0.35 | 0.22 | 0.15 | 0.33 | 0.22 | 0.20 | 0.16 | 0.30 | 0.01 | 0.01 | 0.01 | 0.02 |
| 0.40 | 0.16 | 0.14 | 0.26 | 0.23 | 0.19 | 0.15 | 0.09 | 0.03 | 0.02 | 0.03 | 0.03 |
| 0.45 | 0.22 | 0.26 | 0.28 | 0.25 | 0.20 | 0.15 | 0.11 | 0.21 | 0.05 | 0.06 | 0.04 |
| 0.50 | 0.42 | 0.51 | 0.42 | 0.24 | 0.20 | 0.16 | 0.36 | 0.62 | 0.10 | 0.10 | 0.04 |
| 0.55 | 0.66 | 0.73 | 0.61 | 0.25 | 0.18 | 0.20 | 0.72 | 0.81 | 0.14 | 0.14 | 0.03 |
| 0.60 | 0.79 | 0.83 | 0.74 | 0.29 | 0.17 | 0.27 | 0.85 | 0.87 | 0.17 | 0.19 | 0.03 |
| 0.65 | 0.83 | 0.86 | 0.79 | 0.37 | 0.19 | 0.38 | 0.88 | 0.90 | 0.18 | 0.25 | 0.02 |
| 0.70 | 0.83 | 0.85 | 0.78 | 0.46 | 0.22 | 0.52 | 0.89 | 0.90 | 0.19 | 0.32 | 0.06 |
| 0.75 | 0.79 | 0.82 | 0.73 | 0.54 | 0.19 | 0.64 | 0.88 | 0.89 | 0.23 | 0.42 | 0.43 |

| Pair | Mean ELF where the density is least |
| --- | --- |
| Pd–Br | 0.28 |
| Cu–Br | 0.22 |
| Hg–Br | 0.27 |
| Cu–Hg | 0.23 |
| Cu–Cu | 0.19 |
| Cu–Pd | 0.14 |
| Ca–Br | 0.09 |
| Na–Br | 0.02 |
| Na–Cu | 0.02 |
| Na–Hg | 0.02 |
| Na–Ca | 0.02 |

Its maxima above 0.6 that lie over 0.45 Å from every nucleus mark bonding pairs, lone pairs, or the closed outer shell of an anion or a cation. One this close to a heavy atom can lie inside its core. In a void with almost no density the function is unreliable. Those over 0.5 Å beyond the nearest atom's covalent radius aren't listed. This is the highest beside each site.

| Nearest site | ELF | Fractional position | Distance (Å) | Next nearest | Its distance (Å) |
| --- | --- | --- | --- | --- | --- |
| Br21 | 0.92 | 0.278 0.312 0.607 | 0.82 | Cu3 | 2.73 |
| Br15 | 0.92 | 0.847 0.538 0.155 | 0.85 | Hg4 | 2.71 |
| Br36 | 0.92 | 0.556 0.962 0.833 | 0.85 | Cu2 | 2.70 |
| Br7 | 0.92 | 0.389 0.100 0.512 | 0.86 | Pd1 | 2.86 |
| Br12 | 0.92 | 0.986 0.612 0.583 | 0.85 | Hg4 | 2.81 |
| Br17 | 0.92 | 0.319 0.962 0.726 | 0.83 | Cu2 | 2.74 |
| Br13 | 0.92 | 0.347 0.638 0.726 | 0.86 | Na3 | 2.13 |
| Br8 | 0.92 | 0.056 0.400 0.560 | 0.86 | Hg3 | 2.81 |
| Br18 | 0.91 | 0.194 0.188 0.405 | 0.87 | Hg2 | 2.98 |
| Br23 | 0.91 | 0.833 0.200 0.131 | 0.80 | Hg3 | 2.70 |
| Br3 | 0.91 | 0.556 0.862 0.524 | 0.86 | Na5 | 2.17 |
| Br4 | 0.91 | 0.986 0.912 0.536 | 0.87 | Cu3 | 2.80 |
| Br34 | 0.91 | 0.486 0.112 0.048 | 0.86 | Na8 | 2.13 |
| Br10 | 0.91 | 0.819 0.788 0.714 | 0.84 | Na7 | 2.17 |
| Br28 | 0.91 | 0.625 0.438 0.940 | 0.83 | Cu2 | 2.80 |
| Br19 | 0.91 | 0.792 0.725 0.119 | 0.83 | Hg2 | 2.93 |
| Br27 | 0.91 | 0.056 0.125 0.810 | 0.84 | Na1 | 2.31 |
| Br32 | 0.91 | 0.708 0.700 0.845 | 0.84 | Na7 | 2.05 |
| Br35 | 0.91 | 0.208 0.838 0.821 | 0.84 | Hg6 | 3.05 |
| Br24 | 0.91 | 0.319 0.325 0.131 | 0.85 | Na9 | 2.49 |
| Br1 | 0.91 | 0.958 0.912 0.000 | 0.82 | Na7 | 2.29 |
| Br9 | 0.91 | 0.958 0.588 0.012 | 0.88 | Na2 | 2.22 |
| Br11 | 0.91 | 0.514 0.450 0.548 | 0.80 | Hg1 | 2.46 |
| Br20 | 0.91 | 0.375 0.012 0.179 | 0.88 | Na8 | 2.14 |
| Br16 | 0.91 | 0.347 0.725 0.286 | 0.82 | Cu5 | 2.56 |
| Br2 | 0.91 | 0.778 0.188 0.643 | 0.87 | Na6 | 2.12 |
| Br5 | 0.91 | 0.986 0.262 0.012 | 0.88 | Na1 | 2.23 |
| Br14 | 0.91 | 0.194 0.862 0.393 | 0.82 | Na4 | 2.56 |
| Br6 | 0.90 | 0.764 0.488 0.631 | 0.84 | Na6 | 2.82 |
| Br31 | 0.90 | 0.042 0.462 0.810 | 0.85 | Na2 | 2.26 |
| Br22 | 0.90 | 0.125 0.550 0.381 | 0.83 | Na4 | 2.48 |
| Br30 | 0.90 | 0.472 0.888 0.024 | 0.82 | Na8 | 2.32 |
| Br26 | 0.90 | 0.444 0.438 0.036 | 0.84 | Na9 | 2.19 |
| Br25 | 0.90 | 0.639 0.262 0.286 | 0.83 | Na8 | 2.12 |
| Br29 | 0.90 | 0.722 0.662 0.381 | 0.83 | Hg4 | 2.78 |
| Br33 | 0.89 | 0.736 0.025 0.345 | 0.80 | Hg3 | 2.78 |
| Ca | 0.87 | 0.556 0.775 0.167 | 0.60 | Br30 | 2.38 |
| Pd2 | 0.72 | 0.583 0.762 0.655 | 0.53 | Br10 | 2.15 |
| Pd1 | 0.72 | 0.528 0.062 0.714 | 0.55 | Br17 | 2.12 |
| Hg2 | 0.61 | 0.944 0.900 0.298 | 0.48 | Br19 | 2.10 |
| Hg6 | 0.60 | 0.194 0.075 0.952 | 0.52 | Br27 | 2.29 |
| Hg5 | 0.60 | 0.194 0.738 0.964 | 0.49 | Br35 | 2.30 |
| Hg1 | 0.60 | 0.556 0.362 0.726 | 0.53 | Br28 | 2.27 |
| Hg3 | 0.60 | 0.889 0.225 0.310 | 0.47 | Br23 | 2.07 |

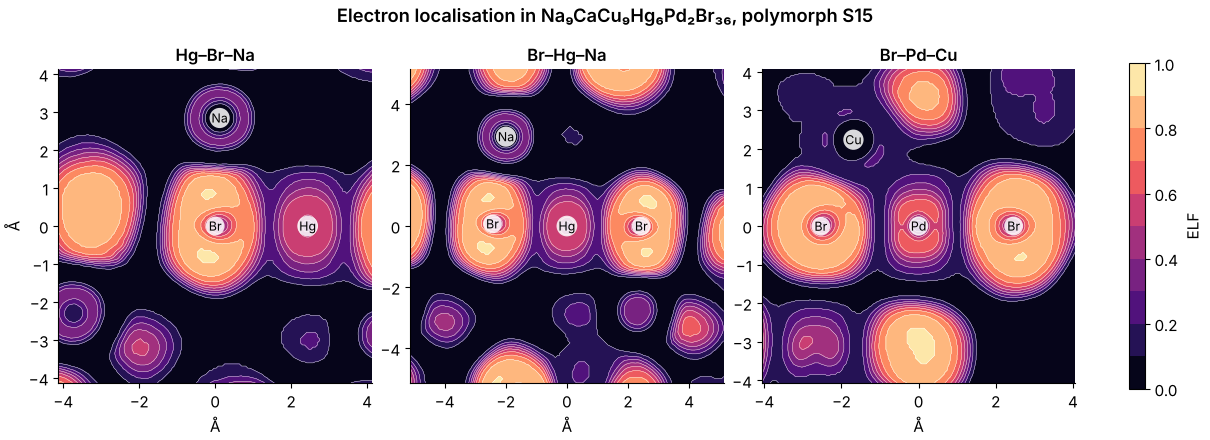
The electron localisation function of the valence electrons in planes through Hg–Br–Na, Br–Hg–Na and Br–Pd–Cu. Atoms within 0.35 Å of a plane are labelled, and values inside their cores mean nothing. Any specks or ragged edges where the density is low are numerical noise.

VASP averages an electron's electrostatic energy in the smooth density over a small sphere round each nucleus. Between atoms of one element, a lower energy tends to bind the core electrons more tightly. It isn't a core level, which also feels exchange and correlation, and the true shape of the atom's own shells inside its sphere. So calculated core levels can split by more or less. These are VASP's values in eV, with the atoms in order of atomic number.

```
 average (electrostatic) potential at core
       1 -52.3359       2 -52.2251       3 -52.2554       4 -52.4965       5 -52.3597
       6 -52.1969       7 -52.2368       8 -52.1704       9 -52.2935      10-102.5178
      11 -62.2176      12 -61.9493      13 -62.0019      14 -61.9169      15 -62.4802
      16 -62.0986      17 -61.5906      18 -61.4735      19 -62.4563      20 -68.9957
      21 -69.0577      22 -69.4971      23 -68.8299      24 -68.6386      25 -68.7888
      26 -68.9020      27 -68.7704      28 -68.9881      29 -69.0138      30 -69.4183
      31 -68.9386      32 -69.3719      33 -68.6749      34 -68.8685      35 -68.9939
      36 -69.4844      37 -68.8515      38 -68.7105      39 -69.0497      40 -69.0513
      41 -68.9931      42 -68.7305      43 -69.2959      44 -68.6435      45 -68.5667
      46 -69.0897      47 -68.7461      48 -68.8725      49 -69.0203      50 -68.8282
      51 -68.8866      52 -68.4058      53 -69.1492      54 -68.8344      55 -69.0172
      56-101.2058      57-101.3612      58 -99.3232      59 -99.2790      60 -99.5338
      61 -99.7209      62 -99.4681      63 -99.4587
```

| Site | Energy at the core (eV) | Below the element's mean (eV) | Madelung potential of the Bader charges (V) | Of the nominal charges (V) |
| --- | --- | --- | --- | --- |
| Na1 | -52.336 | +0.05 | -6.46 | -9.18 |
| Na2 | -52.225 | -0.06 | -6.31 | -8.94 |
| Na3 | -52.255 | -0.03 | -6.87 | -9.87 |
| Na4 | -52.496 | +0.21 | -6.47 | -8.18 |
| Na5 | -52.360 | +0.07 | -6.30 | -7.92 |
| Na6 | -52.197 | -0.09 | -6.57 | -8.51 |
| Na7 | -52.237 | -0.05 | -6.67 | -9.49 |
| Na8 | -52.170 | -0.12 | -6.11 | -7.84 |
| Na9 | -52.294 | +0.01 | -5.88 | -7.56 |
| Ca | -102.518 | 0.00 | -9.70 | -13.25 |
| Cu1 | -62.218 | +0.20 | -3.63 | -5.12 |
| Cu2 | -61.949 | -0.07 | -5.36 | -9.02 |
| Cu3 | -62.002 | -0.02 | -6.26 | -11.63 |
| Cu4 | -61.917 | -0.10 | -3.92 | -7.22 |
| Cu5 | -62.480 | +0.46 | -5.17 | -7.37 |
| Cu6 | -62.099 | +0.08 | -4.05 | -6.62 |
| Cu7 | -61.591 | -0.43 | -5.67 | -9.60 |
| Cu8 | -61.474 | -0.55 | -5.13 | -9.82 |
| Cu9 | -62.456 | +0.44 | -4.28 | -6.22 |
| Hg1 | -99.323 | -0.14 | -5.46 | -13.63 |
| Hg2 | -99.279 | -0.18 | -5.84 | -13.95 |
| Hg3 | -99.534 | +0.07 | -5.28 | -13.94 |
| Hg4 | -99.721 | +0.26 | -5.03 | -14.12 |
| Hg5 | -99.468 | 0.00 | -3.94 | -12.17 |
| Hg6 | -99.459 | -0.01 | -4.39 | -12.57 |
| Pd1 | -101.206 | -0.08 | -3.59 | -13.23 |
| Pd2 | -101.361 | +0.08 | -3.94 | -13.44 |
| Br1 | -68.996 | +0.05 | +4.65 | +8.63 |
| Br2 | -69.058 | +0.11 | +5.80 | +9.61 |
| Br3 | -69.497 | +0.55 | +5.11 | +12.23 |
| Br4 | -68.830 | -0.11 | +4.11 | +7.97 |
| Br5 | -68.639 | -0.31 | +5.57 | +7.66 |
| Br6 | -68.789 | -0.15 | +4.97 | +7.95 |
| Br7 | -68.902 | -0.04 | +3.33 | +9.95 |
| Br8 | -68.770 | -0.17 | +2.65 | +6.54 |
| Br9 | -68.988 | +0.04 | +4.62 | +8.35 |
| Br10 | -69.014 | +0.07 | +4.75 | +9.11 |
| Br11 | -69.418 | +0.47 | +4.59 | +11.37 |
| Br12 | -68.939 | -0.01 | +2.26 | +6.19 |
| Br13 | -69.372 | +0.43 | +3.88 | +8.91 |
| Br14 | -68.675 | -0.27 | +4.31 | +9.03 |
| Br15 | -68.868 | -0.08 | +2.68 | +6.97 |
| Br16 | -68.994 | +0.05 | +6.32 | +10.67 |
| Br17 | -69.484 | +0.54 | +3.79 | +9.47 |
| Br18 | -68.852 | -0.09 | +3.39 | +9.71 |
| Br19 | -68.710 | -0.23 | +4.16 | +7.76 |
| Br20 | -69.050 | +0.11 | +5.66 | +11.14 |
| Br21 | -69.051 | +0.11 | +3.70 | +7.88 |
| Br22 | -68.993 | +0.05 | +4.91 | +10.05 |
| Br23 | -68.731 | -0.21 | +2.81 | +6.85 |
| Br24 | -69.296 | +0.35 | +5.82 | +11.30 |
| Br25 | -68.644 | -0.30 | +6.45 | +9.91 |
| Br26 | -68.567 | -0.38 | +7.13 | +8.68 |
| Br27 | -69.090 | +0.15 | +4.65 | +8.04 |
| Br28 | -68.746 | -0.20 | +4.39 | +7.92 |
| Br29 | -68.873 | -0.07 | +7.24 | +10.77 |
| Br30 | -69.020 | +0.08 | +5.93 | +9.13 |
| Br31 | -68.828 | -0.12 | +4.76 | +7.20 |
| Br32 | -68.887 | -0.06 | +3.87 | +8.14 |
| Br33 | -68.406 | -0.54 | +8.04 | +10.16 |
| Br34 | -69.149 | +0.21 | +5.22 | +9.41 |
| Br35 | -68.834 | -0.11 | +3.48 | +7.67 |
| Br36 | -69.017 | +0.07 | +3.47 | +8.78 |

The Madelung potentials are Ewald sums over point charges at the other nuclei. A higher one binds electrons more tightly, but it leaves out the atom's own charge and the shapes of its neighbours, so it need not follow small shifts. Their energy, E = ½ Σ qV, is -1.63 eV per atom with the Bader charges and -5.65 with the nominal ones.

## Thermal expansion and heat capacity of polymorph S15

The phonons here are calculated in the learned interatomic potential that was used for the structure search.

A harmonic crystal doesn't expand. A real one does because its frequencies change with strain, so that straining it can lower the phonons' free energy at the cost of some elastic energy. Two routes are taken. The first expands to first order about the static structure, which gives every direction. The second finds the least of the free energy over several volumes, which also gives the bulk modulus against temperature, but it keeps the static shape of the cell at each volume. Neither includes the change of frequency that the phonons' own amplitudes bring.

### Polymorph S15

The structure (P1, 63 atoms) was taken from DFT and relaxed again in the learned potential, since phonons need a structure at rest in the forces that are used. Its volume went from 27.259 to 27.669 Å³ per atom, a change of 1.5%, and the furthest that an atom moved within the cell was 0.758 Å. The conventional cell is then a = 11.909, b = 12.529 and c = 14.230 Å, with α = 106.1°, β = 105.0° and γ = 111.2°.

The force constants come from moving each of the 63 atoms of the primitive cell by ±0.02 Å along three axes, in a supercell of 252 atoms whose shortest repeat is 20.2 Å. On a mesh of 6×6×6 wave vectors, which avoids Γ, the frequencies reach 8.28 THz and average 3.24 THz. The lowest is 0.07 THz, so none is imaginary.

The mesh's modes are spread as follows, per atom of the crystal. Each mode is divided among the elements by their shares of its kinetic energy.

| Frequency (THz) | All | Na | Ca | Cu | Br | Pd | Hg |
| --- | --- | --- | --- | --- | --- | --- | --- |
| 0.00 to 0.28 | 0.0047 | 0.0002 | 0.0000 | 0.0006 | 0.0026 | 0.0002 | 0.0012 |
| 0.28 to 0.55 | 0.0752 | 0.0015 | 0.0002 | 0.0161 | 0.0300 | 0.0017 | 0.0257 |
| 0.55 to 0.83 | 0.1777 | 0.0041 | 0.0005 | 0.0297 | 0.0732 | 0.0038 | 0.0664 |
| 0.83 to 1.10 | 0.2249 | 0.0065 | 0.0008 | 0.0436 | 0.1151 | 0.0049 | 0.0538 |
| 1.10 to 1.38 | 0.2413 | 0.0085 | 0.0011 | 0.0589 | 0.1317 | 0.0057 | 0.0354 |
| 1.38 to 1.66 | 0.1875 | 0.0082 | 0.0014 | 0.0448 | 0.1129 | 0.0033 | 0.0169 |
| 1.66 to 1.93 | 0.1630 | 0.0094 | 0.0012 | 0.0255 | 0.1119 | 0.0029 | 0.0121 |
| 1.93 to 2.21 | 0.1542 | 0.0088 | 0.0012 | 0.0139 | 0.1188 | 0.0021 | 0.0093 |
| 2.21 to 2.48 | 0.1264 | 0.0070 | 0.0010 | 0.0120 | 0.1008 | 0.0013 | 0.0043 |
| 2.48 to 2.76 | 0.0861 | 0.0059 | 0.0007 | 0.0069 | 0.0688 | 0.0014 | 0.0024 |
| 2.76 to 3.04 | 0.0669 | 0.0033 | 0.0002 | 0.0069 | 0.0459 | 0.0088 | 0.0017 |
| 3.04 to 3.31 | 0.0974 | 0.0104 | 0.0001 | 0.0076 | 0.0659 | 0.0121 | 0.0014 |
| 3.31 to 3.59 | 0.1068 | 0.0149 | 0.0002 | 0.0110 | 0.0753 | 0.0029 | 0.0026 |
| 3.59 to 3.86 | 0.0891 | 0.0299 | 0.0002 | 0.0066 | 0.0487 | 0.0008 | 0.0028 |
| 3.86 to 4.14 | 0.1151 | 0.0298 | 0.0002 | 0.0087 | 0.0710 | 0.0011 | 0.0042 |
| 4.14 to 4.42 | 0.1195 | 0.0365 | 0.0009 | 0.0145 | 0.0637 | 0.0007 | 0.0033 |
| 4.42 to 4.69 | 0.1229 | 0.0452 | 0.0005 | 0.0148 | 0.0577 | 0.0004 | 0.0042 |
| 4.69 to 4.97 | 0.1165 | 0.0479 | 0.0009 | 0.0089 | 0.0575 | 0.0002 | 0.0012 |
| 4.97 to 5.24 | 0.1576 | 0.0447 | 0.0007 | 0.0156 | 0.0942 | 0.0002 | 0.0022 |
| 5.24 to 5.52 | 0.1230 | 0.0347 | 0.0005 | 0.0202 | 0.0655 | 0.0001 | 0.0019 |
| 5.52 to 5.80 | 0.1176 | 0.0373 | 0.0010 | 0.0155 | 0.0563 | 0.0002 | 0.0074 |
| 5.80 to 6.07 | 0.0845 | 0.0270 | 0.0077 | 0.0112 | 0.0372 | 0.0001 | 0.0013 |
| 6.07 to 6.35 | 0.0357 | 0.0025 | 0.0020 | 0.0011 | 0.0250 | 0.0000 | 0.0051 |
| 6.35 to 6.62 | 0.0695 | 0.0022 | 0.0106 | 0.0217 | 0.0298 | 0.0001 | 0.0052 |
| 6.62 to 6.90 | 0.0416 | 0.0014 | 0.0137 | 0.0121 | 0.0139 | 0.0001 | 0.0003 |
| 7.18 to 7.45 | 0.0143 | 0.0001 | 0.0000 | 0.0000 | 0.0053 | 0.0087 | 0.0001 |
| 7.45 to 7.73 | 0.0651 | 0.0004 | 0.0001 | 0.0002 | 0.0263 | 0.0314 | 0.0066 |
| 8.00 to 8.28 | 0.0159 | 0.0001 | 0.0000 | 0.0000 | 0.0092 | 0.0000 | 0.0066 |

#### Heat capacity and entropy

With x = hν/kT, a mode adds k·x²eˣ/(eˣ − 1)² to the heat capacity, k[x/(eˣ − 1) − ln(1 − e⁻ˣ)] to the entropy, and hν/2 + kT ln(1 − e⁻ˣ) to the free energy. These are averaged over the mesh, and given per atom. The mean square frequency is 14.38 THz², which corresponds to a Debye temperature of (h/k)·√(5⟨ν²⟩/3) = 235 K.

| T (K) | Free energy (meV) | Energy (meV) | Entropy (k) | Cv (k) | Cv (J/(g K)) |
| --- | --- | --- | --- | --- | --- |
| 0 | 20.07 | 20.07 | 0.0000 | 0.0000 | 0.0000 |
| 30 | 19.41 | 21.22 | 0.7010 | 1.0144 | 0.1039 |
| 40 | 18.66 | 22.23 | 1.0358 | 1.3211 | 0.1354 |
| 50 | 17.62 | 23.48 | 1.3599 | 1.5866 | 0.1626 |
| 75 | 13.88 | 27.48 | 2.1044 | 2.0806 | 0.2132 |
| 100 | 8.63 | 32.31 | 2.7478 | 2.3815 | 0.2440 |
| 125 | 2.10 | 37.65 | 3.3005 | 2.5645 | 0.2628 |
| 150 | −5.54 | 43.31 | 3.7791 | 2.6800 | 0.2746 |
| 200 | −23.59 | 55.17 | 4.5700 | 2.8089 | 0.2878 |
| 250 | −44.70 | 67.43 | 5.2046 | 2.8741 | 0.2945 |
| 300 | −68.29 | 79.90 | 5.7321 | 2.9110 | 0.2983 |
| 350 | −93.98 | 92.49 | 6.1827 | 2.9339 | 0.3006 |
| 400 | −121.48 | 105.17 | 6.5755 | 2.9490 | 0.3022 |
| 450 | −150.58 | 117.90 | 6.9235 | 2.9595 | 0.3033 |
| 500 | −181.10 | 130.67 | 7.2357 | 2.9670 | 0.3040 |
| 600 | −245.85 | 156.28 | 7.7776 | 2.9769 | 0.3050 |
| 700 | −314.90 | 181.96 | 8.2370 | 2.9829 | 0.3057 |
| 800 | −387.64 | 207.69 | 8.6356 | 2.9868 | 0.3061 |
| 900 | −463.60 | 233.44 | 8.9876 | 2.9895 | 0.3063 |
| 1000 | −542.43 | 259.21 | 9.3027 | 2.9915 | 0.3065 |

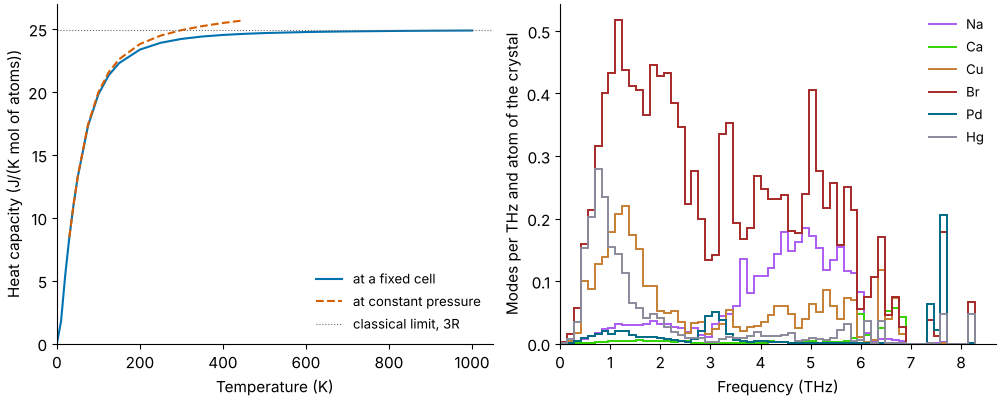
The lattice's heat capacity in S15 (left), and the density of the phonons from which it comes, divided among the elements by their shares of each mode's kinetic energy (right). The curve at constant pressure ends before the strain from warming passes 1.7% in the mean or 3% in one direction.

#### Stiffness

The cell was strained by ±0.6% in each of the six Voigt directions, with shears as engineering strains, and its atoms were relaxed each time. x, y and z are the Cartesian axes in which the conventional cell's unit vectors are a = (1.000, −0.002, −0.006), b = (−0.359, 0.933, −0.001), c = (−0.255, −0.393, 0.883). Stresses are in GPa, and positive in tension.

| Strain | xx | yy | zz | yz | xz | xy | Energy (meV/atom) | Largest shift (Å) |
| --- | --- | --- | --- | --- | --- | --- | --- | --- |
| +xx | 0.152 | 0.072 | 0.065 | 0.000 | 0.005 | 0.002 | 0.082 | 0.029 |
| −xx | −0.161 | −0.077 | −0.069 | −0.001 | −0.004 | −0.002 | 0.085 | 0.031 |
| +yy | 0.073 | 0.139 | 0.059 | −0.002 | 0.000 | 0.001 | 0.074 | 0.022 |
| −yy | −0.077 | −0.144 | −0.061 | 0.002 | 0.000 | −0.001 | 0.074 | 0.023 |
| +zz | 0.066 | 0.059 | 0.143 | −0.003 | 0.009 | 0.000 | 0.075 | 0.042 |
| −zz | −0.068 | −0.062 | −0.151 | 0.003 | −0.010 | 0.001 | 0.079 | 0.045 |
| +yz | 0.000 | −0.003 | −0.003 | 0.034 | 0.005 | 0.004 | 0.019 | 0.027 |
| −yz | −0.001 | 0.002 | 0.002 | −0.034 | −0.004 | −0.004 | 0.018 | 0.028 |
| +xz | 0.004 | −0.001 | 0.009 | 0.005 | 0.046 | −0.003 | 0.024 | 0.013 |
| −xz | −0.005 | 0.000 | −0.009 | −0.005 | −0.046 | 0.003 | 0.026 | 0.013 |
| +xy | 0.002 | 0.001 | −0.001 | 0.004 | −0.003 | 0.038 | 0.021 | 0.020 |
| −xy | −0.002 | −0.002 | 0.000 | −0.004 | 0.003 | −0.038 | 0.022 | 0.020 |

Each column of the stiffness is the difference between two such stresses over 0.012. So C₁₁ = (0.152 − (−0.161))/0.012 = 26.2 GPa. Making the matrix symmetric and giving it the relaxed structure's symmetry changes no entry by more than 0.1 GPa.

| C (GPa) | xx | yy | zz | yz | xz | xy |
| --- | --- | --- | --- | --- | --- | --- |
| xx | 26.2 | 12.5 | 11.2 | 0.1 | 0.7 | 0.4 |
| yy | 12.5 | 23.6 | 10.1 | −0.4 | 0.0 | 0.2 |
| zz | 11.2 | 10.1 | 24.4 | −0.5 | 1.5 | −0.1 |
| yz | 0.1 | −0.4 | −0.5 | 5.7 | 0.8 | 0.6 |
| xz | 0.7 | 0.0 | 1.5 | 0.8 | 7.7 | −0.5 |
| xy | 0.4 | 0.2 | −0.1 | 0.6 | −0.5 | 6.3 |

Its least eigenvalue is 4.9 GPa, so it resists every strain. Its inverse is the compliance S, and one over the sum of S's upper left nine entries is the static bulk modulus under even pressure, 15.5 GPa.

#### Grüneisen parameters

The force constants were calculated again in each of the twelve strained cells. A mode with eigenvector e and angular frequency ω then has γᵢ = −⟨e|∂D/∂εᵢ|e⟩/(2ω²) = −∂ln ω/∂εᵢ, where D is the dynamical matrix, and its volume parameter is the mean of γ along x, y and z. The optical modes at Γ are these. Modes within 0.005 THz share their mean. No separate long-range electric term is added to the phonons, so the splitting of longitudinal from transverse optical modes is missing at Γ and rough near it.

| Mode | THz | Mostly | γ xx | γ yy | γ zz | γ volume |
| --- | --- | --- | --- | --- | --- | --- |
| 4 | 0.47 | Hg 36% | −1.91 | −5.59 | −6.26 | −4.58 |
| 5 | 0.49 | Hg 41% | 1.98 | −1.47 | −0.56 | −0.02 |
| 6 | 0.55 | Hg 47% | −0.08 | −4.07 | −4.66 | −2.94 |
| 7 | 0.62 | Hg 44% | 0.60 | −0.50 | −0.62 | −0.18 |
| 8 | 0.67 | Hg 36% | −0.21 | −1.76 | −3.35 | −1.77 |
| 9 | 0.67 | Hg 49% | 1.15 | 2.22 | 0.49 | 1.29 |
| 10 | 0.70 | Hg 43% | −0.43 | −0.59 | −2.53 | −1.18 |
| 11 | 0.72 | Br 51% | 0.56 | 1.19 | 0.70 | 0.82 |
| 12 | 0.73 | Br 47% | 0.22 | 0.77 | 0.97 | 0.65 |
| 13 | 0.75 | Br 46% | 0.61 | 0.29 | 0.12 | 0.34 |
| 14 | 0.77 | Br 40% | 0.75 | −0.06 | −1.56 | −0.29 |
| 15 | 0.79 | Br 39% | 0.27 | 0.54 | −1.47 | −0.22 |
| 16 | 0.82 | Br 55% | 1.48 | 0.84 | −0.41 | 0.63 |
| 17 | 0.84 | Br 51% | 1.04 | 0.78 | 0.45 | 0.76 |
| 18 | 0.84 | Br 50% | 1.04 | 0.78 | 0.45 | 0.76 |
| 19 | 0.86 | Br 45% | 0.47 | 1.71 | 1.79 | 1.32 |
| 20 | 0.87 | Br 40% | 0.60 | −0.59 | −0.70 | −0.23 |
| 21 | 0.89 | Br 49% | 1.14 | 1.26 | 0.95 | 1.12 |
| 22 | 0.91 | Br 46% | 0.66 | 1.83 | 1.24 | 1.24 |
| 23 | 0.95 | Br 53% | 0.99 | 1.78 | 0.53 | 1.10 |
| 24 | 0.97 | Br 56% | 1.42 | 1.29 | 2.10 | 1.60 |
| 25 | 0.99 | Br 36% | 0.46 | 0.49 | −0.22 | 0.24 |
| 26 | 1.01 | Br 48% | 0.61 | 0.77 | 0.17 | 0.52 |
| 27 | 1.05 | Br 51% | 1.00 | 0.22 | 0.44 | 0.56 |
| 28 | 1.06 | Br 61% | 0.67 | 1.76 | 1.05 | 1.16 |
| 29 | 1.09 | Cu 39% | −0.07 | 2.33 | −1.29 | 0.32 |
| 30 | 1.10 | Br 59% | 0.78 | 0.72 | 0.43 | 0.64 |
| 31 | 1.13 | Br 60% | 0.52 | 1.39 | 0.79 | 0.90 |
| 32 | 1.13 | Br 58% | 0.52 | 1.39 | 0.79 | 0.90 |
| 33 | 1.14 | Br 48% | −0.01 | 0.14 | −0.29 | −0.05 |
| 34 | 1.15 | Br 53% | 0.93 | 1.35 | 0.91 | 1.06 |
| 35 | 1.17 | Br 53% | 0.87 | 1.44 | 0.86 | 1.06 |
| 36 | 1.17 | Br 57% | 0.87 | 1.44 | 0.86 | 1.06 |
| 37 | 1.21 | Br 55% | 0.86 | 1.86 | 1.23 | 1.32 |
| 38 | 1.23 | Br 67% | 1.54 | 1.29 | 1.32 | 1.38 |
| 39 | 1.24 | Br 67% | 0.83 | 1.35 | 1.82 | 1.34 |
| 40 | 1.27 | Br 57% | 1.29 | 1.41 | 0.66 | 1.12 |
| 41 | 1.28 | Br 57% | 1.14 | 0.99 | 0.91 | 1.01 |
| 42 | 1.29 | Br 54% | 1.02 | 0.97 | 1.04 | 1.01 |
| 43 | 1.31 | Br 51% | 0.83 | 1.08 | 2.42 | 1.44 |
| 44 | 1.34 | Br 52% | 0.44 | 0.47 | 1.78 | 0.90 |
| 45 | 1.35 | Br 56% | 0.70 | 0.85 | 0.77 | 0.77 |
| 46 | 1.38 | Br 52% | 0.42 | 0.84 | 1.18 | 0.81 |
| 47 | 1.39 | Br 46% | 0.42 | 0.84 | 1.18 | 0.81 |
| 48 | 1.39 | Br 70% | 0.81 | 0.95 | 0.69 | 0.82 |
| 49 | 1.42 | Br 64% | 0.51 | 1.08 | 1.16 | 0.91 |
| 50 | 1.46 | Br 60% | 0.62 | 1.24 | 1.51 | 1.12 |
| 51 | 1.47 | Br 63% | 0.74 | 1.35 | 1.99 | 1.36 |
| 52 | 1.51 | Br 60% | 1.14 | 1.52 | 2.04 | 1.56 |
| 53 | 1.51 | Br 54% | 1.14 | 1.52 | 2.04 | 1.56 |
| 54 | 1.56 | Br 60% | 1.25 | 1.62 | 1.12 | 1.33 |
| 55 | 1.58 | Br 58% | 0.37 | 0.60 | 0.83 | 0.60 |
| 56 | 1.60 | Br 60% | 0.87 | 1.15 | 0.68 | 0.90 |
| 57 | 1.61 | Br 67% | 0.92 | 1.35 | 0.53 | 0.93 |
| 58 | 1.66 | Br 69% | 1.15 | 1.44 | 1.14 | 1.24 |
| 59 | 1.70 | Br 63% | 1.36 | 1.47 | 1.94 | 1.59 |
| 60 | 1.72 | Br 72% | 0.77 | 1.51 | 1.52 | 1.27 |
| 61 | 1.73 | Br 61% | 0.97 | 0.92 | 1.03 | 0.97 |
| 62 | 1.77 | Br 66% | 1.43 | 1.36 | 1.06 | 1.28 |
| 63 | 1.78 | Br 66% | 1.19 | 1.13 | 1.42 | 1.25 |
| 64 | 1.84 | Br 62% | 1.03 | 1.43 | 1.56 | 1.34 |
| 65 | 1.86 | Br 71% | 0.86 | 1.15 | 0.88 | 0.96 |
| 66 | 1.88 | Br 68% | 0.97 | 1.37 | 0.35 | 0.89 |
| 67 | 1.89 | Br 72% | 0.94 | 0.93 | 1.06 | 0.98 |
| 68 | 1.94 | Br 78% | 0.69 | 1.18 | 0.74 | 0.87 |
| 69 | 1.98 | Br 76% | 1.39 | 2.07 | 1.75 | 1.74 |
| 70 | 2.00 | Br 73% | 0.83 | 1.35 | 0.82 | 1.00 |
| 71 | 2.01 | Br 82% | 1.62 | 1.16 | 0.95 | 1.24 |
| 72 | 2.03 | Br 75% | 0.74 | 1.16 | 0.58 | 0.83 |
| 73 | 2.07 | Br 72% | 1.18 | 1.23 | 0.85 | 1.09 |
| 74 | 2.09 | Br 79% | 1.31 | 1.13 | 1.05 | 1.16 |
| 75 | 2.14 | Br 78% | 1.08 | 1.20 | 1.01 | 1.10 |
| 76 | 2.15 | Br 77% | 1.03 | 1.39 | 1.84 | 1.42 |
| 77 | 2.17 | Br 78% | 1.08 | 1.45 | 1.46 | 1.33 |
| 78 | 2.21 | Br 81% | 1.29 | 1.86 | 1.17 | 1.44 |
| 79 | 2.25 | Br 80% | 0.81 | 1.36 | 1.44 | 1.20 |
| 80 | 2.28 | Br 75% | 0.92 | 2.34 | 1.84 | 1.70 |
| 81 | 2.32 | Br 84% | 1.07 | 1.64 | 1.53 | 1.41 |
| 82 | 2.33 | Br 75% | 1.04 | 1.95 | 1.83 | 1.60 |
| 83 | 2.39 | Br 83% | 1.35 | 2.08 | 1.09 | 1.51 |
| 84 | 2.40 | Br 82% | 1.24 | 1.46 | 1.00 | 1.23 |
| 85 | 2.44 | Br 80% | 1.11 | 1.41 | 1.24 | 1.25 |
| 86 | 2.51 | Br 83% | 0.96 | 1.56 | 1.56 | 1.36 |
| 87 | 2.55 | Br 84% | 1.44 | 1.52 | 1.44 | 1.47 |
| 88 | 2.61 | Br 83% | 1.11 | 1.68 | 1.15 | 1.32 |
| 89 | 2.65 | Br 80% | 1.26 | 1.10 | 0.93 | 1.10 |
| 90 | 2.70 | Br 75% | 1.02 | 0.90 | 0.96 | 0.96 |
| 91 | 2.75 | Br 78% | 1.21 | 0.92 | 0.82 | 0.98 |
| 92 | 2.79 | Br 67% | 0.94 | 0.38 | 1.63 | 0.98 |
| 93 | 2.82 | Br 74% | 1.21 | 1.15 | 0.91 | 1.09 |
| 94 | 2.92 | Br 88% | 1.53 | 1.33 | 1.41 | 1.42 |
| 95 | 2.95 | Br 45% | 1.50 | 1.27 | 1.33 | 1.37 |
| 96 | 3.07 | Br 59% | 1.50 | 1.47 | 2.16 | 1.71 |
| 97 | 3.13 | Br 45% | 1.07 | 0.81 | 1.51 | 1.13 |
| 98 | 3.17 | Br 76% | 0.76 | 0.57 | 0.56 | 0.63 |
| 99 | 3.19 | Br 70% | 0.57 | 0.58 | 0.82 | 0.66 |
| 100 | 3.26 | Br 75% | 0.25 | 1.06 | 1.43 | 0.91 |
| 101 | 3.29 | Br 83% | 0.97 | 1.35 | 1.28 | 1.20 |
| 102 | 3.32 | Br 70% | 0.80 | 0.93 | 0.82 | 0.85 |
| 103 | 3.35 | Br 70% | 0.99 | 0.90 | 0.60 | 0.83 |
| 104 | 3.36 | Br 68% | 1.39 | 1.80 | 1.04 | 1.41 |
| 105 | 3.40 | Br 80% | 1.11 | 1.21 | 1.23 | 1.18 |
| 106 | 3.46 | Br 71% | 1.70 | 0.89 | 0.77 | 1.12 |
| 107 | 3.48 | Br 82% | 0.49 | 1.73 | 1.23 | 1.15 |
| 108 | 3.57 | Na 42% | 1.72 | 1.54 | 2.12 | 1.79 |
| 109 | 3.62 | Br 48% | 1.95 | 1.41 | 1.20 | 1.52 |
| 110 | 3.69 | Na 58% | 1.79 | 1.97 | 2.94 | 2.23 |
| 111 | 3.73 | Br 63% | 1.32 | 1.31 | 1.39 | 1.34 |
| 112 | 3.75 | Br 65% | 1.00 | 1.56 | 1.09 | 1.22 |
| 113 | 3.81 | Br 57% | 1.48 | 1.29 | 1.21 | 1.33 |
| 114 | 3.87 | Br 50% | 1.82 | 1.65 | 1.28 | 1.58 |
| 115 | 3.88 | Br 60% | 1.13 | 0.91 | 1.32 | 1.12 |
| 116 | 3.95 | Br 69% | 0.97 | 0.88 | 0.95 | 0.93 |
| 117 | 3.97 | Br 67% | 0.87 | 1.24 | 0.99 | 1.03 |
| 118 | 4.01 | Br 62% | 1.31 | 1.19 | 1.05 | 1.18 |
| 119 | 4.04 | Br 71% | 1.43 | 0.60 | 0.79 | 0.94 |
| 120 | 4.06 | Br 61% | 0.64 | 1.03 | 0.97 | 0.88 |
| 121 | 4.10 | Br 50% | 0.97 | 1.50 | 1.55 | 1.34 |
| 122 | 4.17 | Br 53% | 1.19 | 1.34 | 1.67 | 1.40 |
| 123 | 4.22 | Br 67% | 0.95 | 0.91 | 1.42 | 1.09 |
| 124 | 4.25 | Br 67% | 0.96 | 0.84 | 1.33 | 1.04 |
| 125 | 4.26 | Br 48% | 1.45 | 1.59 | 1.71 | 1.58 |
| 126 | 4.30 | Br 53% | 1.08 | 1.26 | 1.41 | 1.25 |
| 127 | 4.36 | Br 47% | 1.02 | 1.15 | 1.13 | 1.10 |
| 128 | 4.37 | Na 51% | 1.07 | 1.75 | 1.95 | 1.59 |
| 129 | 4.40 | Br 47% | 1.35 | 1.10 | 1.11 | 1.19 |
| 130 | 4.41 | Br 59% | 1.14 | 0.91 | 0.69 | 0.91 |
| 131 | 4.48 | Br 45% | 0.94 | 1.44 | 1.24 | 1.21 |
| 132 | 4.52 | Br 52% | 1.17 | 0.96 | 0.84 | 0.99 |
| 133 | 4.54 | Br 50% | 1.10 | 1.00 | 0.94 | 1.01 |
| 134 | 4.60 | Na 52% | 1.29 | 1.29 | 1.38 | 1.32 |
| 135 | 4.62 | Br 55% | 1.04 | 0.92 | 0.66 | 0.87 |
| 136 | 4.66 | Na 46% | 1.68 | 1.39 | 1.33 | 1.47 |
| 137 | 4.70 | Na 54% | 1.40 | 1.24 | 1.45 | 1.36 |
| 138 | 4.78 | Na 47% | 2.03 | 0.88 | 1.26 | 1.39 |
| 139 | 4.80 | Br 74% | 1.09 | 0.35 | 0.31 | 0.58 |
| 140 | 4.82 | Na 61% | 1.08 | 1.57 | 2.21 | 1.62 |
| 141 | 4.86 | Na 48% | 1.38 | 1.43 | 1.50 | 1.44 |
| 142 | 4.90 | Na 48% | 0.88 | 1.52 | 1.16 | 1.19 |
| 143 | 4.93 | Na 46% | 0.69 | 1.06 | 0.92 | 0.89 |
| 144 | 4.97 | Br 69% | 0.97 | 0.60 | 0.28 | 0.62 |
| 145 | 5.00 | Br 74% | 0.46 | 0.62 | 0.52 | 0.53 |
| 146 | 5.03 | Br 70% | 0.89 | 0.96 | 0.80 | 0.88 |
| 147 | 5.03 | Br 58% | 0.89 | 0.96 | 0.80 | 0.88 |
| 148 | 5.08 | Br 68% | 0.91 | 0.50 | 0.55 | 0.66 |
| 149 | 5.11 | Br 59% | 1.00 | 0.88 | 0.97 | 0.95 |
| 150 | 5.12 | Br 53% | 1.74 | 0.90 | 0.78 | 1.14 |
| 151 | 5.13 | Br 62% | 1.04 | 0.90 | 0.61 | 0.85 |
| 152 | 5.17 | Br 76% | 1.02 | 0.64 | 0.44 | 0.70 |
| 153 | 5.18 | Na 53% | 1.53 | 1.32 | 1.09 | 1.31 |
| 154 | 5.25 | Na 56% | 1.52 | 0.97 | 0.99 | 1.16 |
| 155 | 5.27 | Br 46% | 1.41 | 0.71 | 0.77 | 0.96 |
| 156 | 5.29 | Br 54% | 0.70 | 1.41 | 0.33 | 0.81 |
| 157 | 5.35 | Br 61% | 0.85 | 1.07 | 0.60 | 0.84 |
| 158 | 5.41 | Br 63% | 1.00 | 0.82 | 0.62 | 0.81 |
| 159 | 5.42 | Br 51% | 1.06 | 0.89 | 0.64 | 0.86 |
| 160 | 5.45 | Br 55% | 1.21 | 0.48 | 0.36 | 0.69 |
| 161 | 5.51 | Br 55% | 1.26 | 0.85 | 0.71 | 0.94 |
| 162 | 5.54 | Na 46% | 1.45 | 1.05 | 0.82 | 1.11 |
| 163 | 5.59 | Br 55% | 1.02 | 0.94 | 0.68 | 0.88 |
| 164 | 5.62 | Na 57% | 1.60 | 0.60 | 0.06 | 0.75 |
| 165 | 5.63 | Na 39% | 1.60 | 0.60 | 0.06 | 0.75 |
| 166 | 5.69 | Br 60% | 1.22 | 0.59 | 0.43 | 0.74 |
| 167 | 5.71 | Br 49% | 1.48 | 0.87 | 0.55 | 0.96 |
| 168 | 5.75 | Br 65% | 1.20 | 0.59 | 0.38 | 0.72 |
| 169 | 5.78 | Br 44% | 1.24 | 0.40 | 0.48 | 0.70 |
| 170 | 5.82 | Na 55% | 2.45 | 1.27 | 0.66 | 1.46 |
| 171 | 5.88 | Br 48% | 1.46 | 0.66 | 0.56 | 0.89 |
| 172 | 5.89 | Br 85% | 0.27 | 0.09 | 0.42 | 0.26 |
| 173 | 5.98 | Na 66% | 1.97 | 1.09 | 0.32 | 1.13 |
| 174 | 6.02 | Ca 55% | 1.00 | 0.74 | 0.92 | 0.89 |
| 175 | 6.17 | Br 59% | 0.74 | −0.01 | −0.40 | 0.11 |
| 176 | 6.28 | Br 91% | −0.08 | −0.07 | 0.67 | 0.17 |
| 177 | 6.37 | Br 46% | 0.93 | 0.02 | −0.58 | 0.12 |
| 178 | 6.40 | Br 53% | 0.48 | −0.24 | −0.43 | −0.06 |
| 179 | 6.43 | Br 47% | 0.24 | −0.06 | −0.48 | −0.10 |
| 180 | 6.48 | Ca 39% | 0.43 | 0.50 | 0.71 | 0.55 |
| 181 | 6.64 | Ca 38% | 0.42 | 0.55 | 0.55 | 0.51 |
| 182 | 6.71 | Ca 61% | 1.25 | 0.59 | 0.30 | 0.72 |
| 183 | 6.75 | Cu 56% | −0.08 | 0.04 | −0.49 | −0.17 |
| 184 | 7.43 | Pd 62% | 0.83 | 0.23 | 0.10 | 0.39 |
| 185 | 7.59 | Pd 64% | 0.04 | 0.14 | 0.28 | 0.15 |
| 186 | 7.63 | Br 43% | −0.02 | 0.04 | 0.12 | 0.05 |
| 187 | 7.65 | Pd 64% | 0.21 | 0.21 | 0.15 | 0.19 |
| 188 | 7.69 | Br 49% | −0.05 | −0.01 | 0.24 | 0.06 |
| 189 | 8.27 | Br 58% | −0.35 | −0.18 | 0.63 | 0.03 |

Over the whole mesh, with the branches numbered by frequency at each wave vector:

| Branch | Range (THz) | Mean γ | Its standard deviation | Heat capacity at 300 K (k) | Mostly |
| --- | --- | --- | --- | --- | --- |
| 1 | 0.07 to 0.46 | 0.44 | 1.88 | 0.981 | Br 49% |
| 2 | 0.13 to 0.49 | −0.66 | 2.03 | 1.000 | Br 45% |
| 3 | 0.22 to 0.51 | −1.97 | 2.10 | 1.000 | Br 37% |
| 4 | 0.46 to 0.56 | −1.78 | 1.72 | 0.999 | Br 37% |
| 5 | 0.48 to 0.58 | −1.01 | 1.42 | 0.999 | Br 38% |
| 6 | 0.53 to 0.61 | 0.17 | 1.07 | 0.999 | Br 40% |
| 7 | 0.55 to 0.65 | 0.11 | 0.74 | 0.999 | Br 40% |
| 8 | 0.59 to 0.67 | 0.13 | 0.58 | 0.999 | Br 40% |
| 9 | 0.61 to 0.70 | 0.17 | 0.79 | 0.999 | Br 40% |
| 10 | 0.64 to 0.71 | 0.17 | 0.73 | 0.999 | Br 40% |
| 11 | 0.68 to 0.74 | 0.33 | 0.55 | 0.999 | Hg 39% |
| 12 | 0.70 to 0.76 | 0.31 | 0.62 | 0.999 | Br 39% |
| 13 | 0.73 to 0.77 | 0.31 | 0.56 | 0.999 | Br 40% |
| 14 | 0.75 to 0.80 | 0.37 | 0.53 | 0.999 | Br 41% |
| 15 | 0.77 to 0.81 | 0.55 | 0.46 | 0.999 | Br 45% |
| 16 | 0.80 to 0.83 | 0.76 | 0.47 | 0.999 | Br 47% |
| 17 | 0.81 to 0.85 | 0.72 | 0.38 | 0.999 | Br 47% |
| 18 | 0.83 to 0.87 | 0.72 | 0.38 | 0.998 | Br 47% |
| 19 | 0.85 to 0.91 | 0.82 | 0.38 | 0.998 | Br 48% |
| 20 | 0.87 to 0.92 | 0.68 | 0.41 | 0.998 | Br 48% |
| 21 | 0.88 to 0.93 | 0.75 | 0.39 | 0.998 | Br 49% |
| 22 | 0.90 to 0.95 | 0.80 | 0.35 | 0.998 | Br 50% |
| 23 | 0.92 to 0.97 | 0.93 | 0.25 | 0.998 | Br 50% |
| 24 | 0.95 to 0.99 | 0.86 | 0.26 | 0.998 | Br 52% |
| 25 | 0.97 to 1.01 | 0.79 | 0.29 | 0.998 | Br 50% |
| 26 | 0.99 to 1.03 | 0.76 | 0.30 | 0.998 | Br 50% |
| 27 | 1.01 to 1.05 | 0.79 | 0.30 | 0.998 | Br 54% |
| 28 | 1.03 to 1.07 | 0.76 | 0.30 | 0.998 | Br 57% |
| 29 | 1.05 to 1.09 | 0.72 | 0.30 | 0.998 | Br 55% |
| 30 | 1.07 to 1.11 | 0.79 | 0.28 | 0.997 | Br 55% |
| 31 | 1.09 to 1.12 | 0.77 | 0.27 | 0.997 | Br 56% |
| 32 | 1.11 to 1.13 | 0.81 | 0.31 | 0.997 | Br 56% |
| 33 | 1.12 to 1.15 | 0.85 | 0.25 | 0.997 | Br 56% |
| 34 | 1.14 to 1.17 | 0.89 | 0.23 | 0.997 | Br 56% |
| 35 | 1.15 to 1.18 | 0.93 | 0.26 | 0.997 | Br 56% |
| 36 | 1.17 to 1.20 | 1.01 | 0.26 | 0.997 | Br 56% |
| 37 | 1.18 to 1.22 | 1.03 | 0.26 | 0.997 | Br 56% |
| 38 | 1.20 to 1.24 | 1.01 | 0.25 | 0.997 | Br 56% |
| 39 | 1.23 to 1.26 | 1.08 | 0.31 | 0.997 | Br 56% |
| 40 | 1.24 to 1.28 | 1.04 | 0.30 | 0.997 | Br 55% |
| 41 | 1.26 to 1.29 | 0.97 | 0.31 | 0.997 | Br 52% |
| 42 | 1.28 to 1.32 | 0.92 | 0.24 | 0.996 | Br 53% |
| 43 | 1.30 to 1.34 | 0.94 | 0.32 | 0.996 | Br 51% |
| 44 | 1.32 to 1.35 | 0.85 | 0.22 | 0.996 | Br 49% |
| 45 | 1.34 to 1.37 | 0.94 | 0.25 | 0.996 | Br 53% |
| 46 | 1.36 to 1.40 | 1.03 | 0.21 | 0.996 | Br 56% |
| 47 | 1.38 to 1.42 | 1.03 | 0.26 | 0.996 | Br 56% |
| 48 | 1.39 to 1.45 | 1.07 | 0.23 | 0.996 | Br 59% |
| 49 | 1.41 to 1.47 | 1.17 | 0.23 | 0.996 | Br 59% |
| 50 | 1.44 to 1.50 | 1.04 | 0.18 | 0.995 | Br 60% |
| 51 | 1.46 to 1.52 | 1.07 | 0.19 | 0.995 | Br 60% |
| 52 | 1.49 to 1.54 | 1.19 | 0.29 | 0.995 | Br 60% |
| 53 | 1.51 to 1.56 | 1.18 | 0.25 | 0.995 | Br 61% |
| 54 | 1.53 to 1.58 | 1.28 | 0.35 | 0.995 | Br 61% |
| 55 | 1.56 to 1.60 | 1.42 | 0.46 | 0.995 | Br 60% |
| 56 | 1.59 to 1.62 | 1.12 | 0.23 | 0.995 | Br 63% |
| 57 | 1.61 to 1.65 | 1.11 | 0.20 | 0.994 | Br 63% |
| 58 | 1.63 to 1.68 | 1.21 | 0.20 | 0.994 | Br 64% |
| 59 | 1.67 to 1.71 | 1.09 | 0.17 | 0.994 | Br 67% |
| 60 | 1.69 to 1.74 | 1.15 | 0.13 | 0.994 | Br 68% |
| 61 | 1.72 to 1.77 | 1.11 | 0.13 | 0.994 | Br 68% |
| 62 | 1.75 to 1.80 | 1.16 | 0.12 | 0.993 | Br 67% |
| 63 | 1.78 to 1.82 | 1.16 | 0.12 | 0.993 | Br 68% |
| 64 | 1.81 to 1.84 | 1.12 | 0.15 | 0.993 | Br 68% |
| 65 | 1.83 to 1.88 | 1.04 | 0.13 | 0.993 | Br 70% |
| 66 | 1.85 to 1.89 | 1.05 | 0.14 | 0.993 | Br 70% |
| 67 | 1.87 to 1.92 | 1.03 | 0.13 | 0.992 | Br 71% |
| 68 | 1.90 to 1.95 | 1.12 | 0.15 | 0.992 | Br 73% |
| 69 | 1.93 to 1.98 | 1.17 | 0.16 | 0.992 | Br 75% |
| 70 | 1.96 to 2.01 | 1.19 | 0.15 | 0.992 | Br 75% |
| 71 | 1.98 to 2.04 | 1.15 | 0.14 | 0.991 | Br 75% |
| 72 | 2.02 to 2.06 | 0.95 | 0.14 | 0.991 | Br 77% |
| 73 | 2.04 to 2.09 | 1.12 | 0.16 | 0.991 | Br 78% |
| 74 | 2.06 to 2.11 | 1.23 | 0.14 | 0.991 | Br 79% |
| 75 | 2.09 to 2.15 | 1.29 | 0.12 | 0.990 | Br 79% |
| 76 | 2.13 to 2.17 | 1.26 | 0.10 | 0.990 | Br 78% |
| 77 | 2.17 to 2.21 | 1.30 | 0.10 | 0.990 | Br 79% |
| 78 | 2.18 to 2.25 | 1.31 | 0.13 | 0.990 | Br 76% |
| 79 | 2.22 to 2.27 | 1.31 | 0.10 | 0.989 | Br 78% |
| 80 | 2.25 to 2.30 | 1.47 | 0.16 | 0.989 | Br 76% |
| 81 | 2.29 to 2.34 | 1.43 | 0.16 | 0.989 | Br 81% |
| 82 | 2.32 to 2.37 | 1.54 | 0.14 | 0.988 | Br 80% |
| 83 | 2.35 to 2.39 | 1.48 | 0.12 | 0.988 | Br 81% |
| 84 | 2.38 to 2.43 | 1.44 | 0.11 | 0.988 | Br 81% |
| 85 | 2.42 to 2.48 | 1.31 | 0.08 | 0.987 | Br 81% |
| 86 | 2.46 to 2.51 | 1.37 | 0.06 | 0.987 | Br 82% |
| 87 | 2.51 to 2.56 | 1.26 | 0.11 | 0.986 | Br 82% |
| 88 | 2.57 to 2.66 | 1.23 | 0.11 | 0.986 | Br 81% |
| 89 | 2.62 to 2.67 | 1.07 | 0.09 | 0.985 | Br 78% |
| 90 | 2.65 to 2.71 | 1.01 | 0.09 | 0.985 | Br 77% |
| 91 | 2.72 to 2.79 | 1.11 | 0.07 | 0.984 | Br 80% |
| 92 | 2.78 to 2.81 | 1.05 | 0.03 | 0.983 | Br 70% |
| 93 | 2.82 to 2.86 | 1.10 | 0.04 | 0.983 | Br 71% |
| 94 | 2.89 to 2.93 | 1.40 | 0.03 | 0.982 | Br 78% |
| 95 | 2.94 to 2.98 | 1.43 | 0.07 | 0.982 | Br 54% |
| 96 | 3.04 to 3.08 | 1.51 | 0.13 | 0.980 | Br 60% |
| 97 | 3.12 to 3.16 | 1.04 | 0.10 | 0.979 | Br 51% |
| 98 | 3.17 to 3.20 | 0.78 | 0.09 | 0.979 | Br 72% |
| 99 | 3.20 to 3.25 | 0.78 | 0.08 | 0.978 | Br 71% |
| 100 | 3.24 to 3.28 | 0.97 | 0.10 | 0.978 | Br 77% |
| 101 | 3.27 to 3.32 | 1.03 | 0.13 | 0.977 | Br 75% |
| 102 | 3.30 to 3.33 | 1.08 | 0.15 | 0.977 | Br 73% |
| 103 | 3.33 to 3.38 | 1.16 | 0.08 | 0.976 | Br 72% |
| 104 | 3.36 to 3.40 | 1.17 | 0.10 | 0.976 | Br 74% |
| 105 | 3.40 to 3.44 | 1.08 | 0.10 | 0.975 | Br 77% |
| 106 | 3.43 to 3.49 | 1.12 | 0.09 | 0.975 | Br 73% |
| 107 | 3.47 to 3.54 | 1.19 | 0.09 | 0.974 | Br 74% |
| 108 | 3.55 to 3.60 | 1.69 | 0.19 | 0.973 | Br 48% |
| 109 | 3.59 to 3.64 | 1.59 | 0.17 | 0.973 | Br 50% |
| 110 | 3.65 to 3.70 | 1.93 | 0.17 | 0.972 | Na 50% |
| 111 | 3.70 to 3.74 | 1.46 | 0.14 | 0.971 | Br 60% |
| 112 | 3.73 to 3.77 | 1.40 | 0.13 | 0.971 | Br 60% |
| 113 | 3.78 to 3.84 | 1.20 | 0.13 | 0.970 | Br 60% |
| 114 | 3.85 to 3.89 | 1.35 | 0.20 | 0.969 | Br 59% |
| 115 | 3.89 to 3.94 | 1.26 | 0.14 | 0.968 | Br 58% |
| 116 | 3.93 to 3.97 | 1.11 | 0.12 | 0.967 | Br 64% |
| 117 | 3.96 to 4.00 | 1.02 | 0.10 | 0.967 | Br 68% |
| 118 | 3.99 to 4.03 | 1.10 | 0.08 | 0.966 | Br 65% |
| 119 | 4.03 to 4.10 | 1.06 | 0.07 | 0.966 | Br 60% |
| 120 | 4.05 to 4.13 | 1.02 | 0.12 | 0.965 | Br 64% |
| 121 | 4.08 to 4.16 | 1.34 | 0.15 | 0.964 | Br 52% |
| 122 | 4.14 to 4.22 | 1.26 | 0.10 | 0.964 | Br 54% |
| 123 | 4.19 to 4.25 | 1.13 | 0.16 | 0.963 | Br 59% |
| 124 | 4.22 to 4.26 | 1.13 | 0.10 | 0.962 | Br 56% |
| 125 | 4.26 to 4.30 | 1.28 | 0.08 | 0.962 | Br 54% |
| 126 | 4.29 to 4.35 | 1.23 | 0.06 | 0.961 | Br 52% |
| 127 | 4.34 to 4.39 | 1.16 | 0.12 | 0.960 | Br 52% |
| 128 | 4.37 to 4.42 | 1.17 | 0.09 | 0.960 | Br 49% |
| 129 | 4.40 to 4.44 | 1.22 | 0.11 | 0.959 | Br 48% |
| 130 | 4.42 to 4.46 | 1.15 | 0.17 | 0.959 | Br 49% |
| 131 | 4.45 to 4.50 | 1.17 | 0.11 | 0.958 | Br 50% |
| 132 | 4.50 to 4.55 | 1.16 | 0.11 | 0.958 | Br 47% |
| 133 | 4.53 to 4.58 | 1.06 | 0.21 | 0.957 | Br 46% |
| 134 | 4.56 to 4.60 | 1.06 | 0.20 | 0.956 | Br 48% |
| 135 | 4.61 to 4.65 | 1.22 | 0.18 | 0.956 | Br 42% |
| 136 | 4.65 to 4.69 | 1.24 | 0.22 | 0.955 | Br 46% |
| 137 | 4.69 to 4.76 | 1.35 | 0.09 | 0.954 | Na 46% |
| 138 | 4.74 to 4.79 | 1.28 | 0.20 | 0.953 | Br 46% |
| 139 | 4.78 to 4.83 | 1.08 | 0.23 | 0.952 | Br 54% |
| 140 | 4.81 to 4.88 | 1.25 | 0.16 | 0.951 | Br 48% |
| 141 | 4.85 to 4.90 | 1.23 | 0.10 | 0.951 | Br 49% |
| 142 | 4.89 to 4.95 | 1.05 | 0.18 | 0.950 | Br 50% |
| 143 | 4.93 to 4.97 | 0.85 | 0.13 | 0.949 | Br 52% |
| 144 | 4.95 to 5.00 | 0.75 | 0.13 | 0.949 | Br 60% |
| 145 | 4.98 to 5.02 | 0.82 | 0.13 | 0.948 | Br 61% |
| 146 | 5.01 to 5.04 | 0.77 | 0.14 | 0.948 | Br 67% |
| 147 | 5.02 to 5.06 | 0.81 | 0.10 | 0.947 | Br 67% |
| 148 | 5.05 to 5.09 | 0.89 | 0.12 | 0.947 | Br 61% |
| 149 | 5.07 to 5.11 | 0.96 | 0.10 | 0.946 | Br 56% |
| 150 | 5.10 to 5.13 | 0.93 | 0.14 | 0.946 | Br 55% |
| 151 | 5.12 to 5.16 | 0.88 | 0.15 | 0.945 | Br 64% |
| 152 | 5.15 to 5.19 | 0.95 | 0.13 | 0.945 | Br 60% |
| 153 | 5.17 to 5.22 | 1.04 | 0.12 | 0.944 | Br 52% |
| 154 | 5.22 to 5.28 | 1.08 | 0.08 | 0.943 | Br 44% |
| 155 | 5.26 to 5.31 | 1.02 | 0.08 | 0.943 | Br 47% |
| 156 | 5.29 to 5.35 | 0.78 | 0.08 | 0.942 | Br 53% |
| 157 | 5.34 to 5.38 | 0.83 | 0.06 | 0.941 | Br 57% |
| 158 | 5.40 to 5.42 | 0.82 | 0.09 | 0.940 | Br 58% |
| 159 | 5.42 to 5.46 | 0.76 | 0.09 | 0.939 | Br 65% |
| 160 | 5.44 to 5.48 | 0.79 | 0.11 | 0.939 | Br 49% |
| 161 | 5.48 to 5.52 | 0.95 | 0.06 | 0.938 | Br 50% |
| 162 | 5.52 to 5.57 | 1.14 | 0.07 | 0.937 | Na 46% |
| 163 | 5.56 to 5.59 | 0.94 | 0.06 | 0.936 | Br 47% |
| 164 | 5.60 to 5.64 | 0.85 | 0.14 | 0.935 | Na 45% |
| 165 | 5.63 to 5.68 | 0.64 | 0.13 | 0.934 | Br 50% |
| 166 | 5.67 to 5.70 | 0.68 | 0.12 | 0.934 | Br 52% |
| 167 | 5.68 to 5.75 | 0.83 | 0.09 | 0.933 | Br 52% |
| 168 | 5.73 to 5.77 | 0.85 | 0.07 | 0.932 | Br 58% |
| 169 | 5.78 to 5.82 | 0.80 | 0.13 | 0.931 | Br 44% |
| 170 | 5.82 to 5.86 | 1.12 | 0.19 | 0.930 | Br 43% |
| 171 | 5.86 to 5.90 | 1.03 | 0.20 | 0.930 | Br 46% |
| 172 | 5.89 to 5.92 | 0.48 | 0.15 | 0.929 | Br 72% |
| 173 | 5.96 to 6.03 | 1.06 | 0.04 | 0.927 | Na 52% |
| 174 | 6.02 to 6.13 | 0.89 | 0.05 | 0.925 | Ca 40% |
| 175 | 6.17 to 6.20 | 0.14 | 0.02 | 0.922 | Br 58% |
| 176 | 6.27 to 6.28 | 0.15 | 0.01 | 0.920 | Br 92% |
| 177 | 6.37 to 6.40 | 0.10 | 0.03 | 0.917 | Br 48% |
| 178 | 6.40 to 6.41 | 0.02 | 0.07 | 0.917 | Br 49% |
| 179 | 6.42 to 6.46 | −0.09 | 0.04 | 0.916 | Br 48% |
| 180 | 6.48 to 6.56 | 0.48 | 0.03 | 0.914 | Ca 35% |
| 181 | 6.59 to 6.68 | 0.53 | 0.04 | 0.911 | Ca 40% |
| 182 | 6.71 to 6.75 | 0.10 | 0.29 | 0.909 | Cu 40% |
| 183 | 6.75 to 6.85 | 0.41 | 0.27 | 0.907 | Ca 40% |
| 184 | 7.43 to 7.45 | 0.38 | 0.01 | 0.890 | Pd 61% |
| 185 | 7.59 to 7.60 | 0.15 | 0.00 | 0.886 | Pd 63% |
| 186 | 7.63 to 7.64 | 0.06 | 0.01 | 0.884 | Br 43% |
| 187 | 7.65 to 7.67 | 0.17 | 0.01 | 0.884 | Pd 63% |
| 188 | 7.69 to 7.72 | 0.07 | 0.01 | 0.883 | Br 48% |
| 189 | 8.27 to 8.28 | 0.04 | 0.00 | 0.866 | Br 58% |

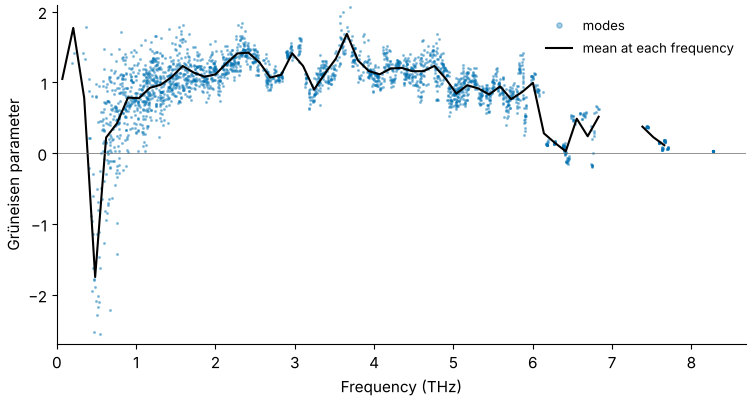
The volume Grüneisen parameters of 2,500 modes of S15 picked at random from the mesh, of which 30 lie outside the plot. A positive one softens as the crystal swells. Modes with a negative one hold 4.6% of the heat capacity at 300 K.

#### Expansion to first order

Warming at a fixed cell builds up a thermal pressure, positive in compression, whose slope with temperature is Σ c·γᵢ/V over the modes, where c is a mode's heat capacity. Letting the cell yield turns that into α = S·Σ c·γ/V. At 300 K, Cv = 2.9110 k per atom and V = 27.669 Å³ per atom, so Cv/V = 1.4526 MPa/K.

| Direction | γ, weighted by heat capacity | Thermal pressure's slope (MPa/K) | α (10⁻⁶/K) |
| --- | --- | --- | --- |
| xx | 0.963 | 1.398 | 28.07 |
| yy | 0.960 | 1.395 | 37.17 |
| zz | 0.788 | 1.145 | 19.60 |
| yz | 0.132 | 0.191 | 44.32 |
| xz | 0.055 | 0.080 | −4.42 |
| xy | −0.218 | −0.317 | −57.47 |

The first three add up to a volume coefficient of 84.8×10⁻⁶/K, and the shears are engineering strains. The tensor's principal values are −4.8, 20.8, 68.9×10⁻⁶/K. Zero-point motion alone swells the static cell by 0.66% in volume. The heat capacity at constant pressure adds T·V·α·C·α, which is 0.0841 k per atom at 300 K.

| T (K) | γ = αBV/Cv | α along a (10⁻⁶/K) | along b | along c | α volume | Volume over the static one (%) | Cp (J/(K mol of atoms)) |
| --- | --- | --- | --- | --- | --- | --- | --- |
| 30 | 0.789 | 8.51 | 26.88 | −10.01 | 25.71 | 0.689 | 8.446 |
| 40 | 0.862 | 10.76 | 33.51 | −8.40 | 36.55 | 0.721 | 11.011 |
| 50 | 0.897 | 13.17 | 38.42 | −6.59 | 45.70 | 0.762 | 13.237 |
| 75 | 0.922 | 18.44 | 45.90 | −2.95 | 61.58 | 0.898 | 17.404 |
| 100 | 0.922 | 21.93 | 49.66 | −0.80 | 70.48 | 1.064 | 19.973 |
| 125 | 0.918 | 24.10 | 51.71 | 0.45 | 75.63 | 1.247 | 21.563 |
| 150 | 0.915 | 25.48 | 52.93 | 1.22 | 78.78 | 1.440 | 22.592 |
| 200 | 0.911 | 27.02 | 54.22 | 2.05 | 82.20 | 1.844 | 23.797 |
| 250 | 0.909 | 27.80 | 54.84 | 2.47 | 83.89 | 2.260 | 24.468 |
| 300 | 0.908 | 28.24 | 55.19 | 2.70 | 84.84 | 2.682 | 24.903 |
| 350 | 0.907 | 28.51 | 55.40 | 2.84 | 85.43 | 3.107 | 25.219 |
| 400 | 0.906 | 28.69 | 55.54 | 2.94 | 85.81 | 3.536 | 25.470 |
| 450 | 0.906 | 28.82 | 55.64 | 3.00 | 86.08 | 3.965 | 25.681 |

Under 30 K the mesh is too coarse for the few modes that count. By 500 K the strain from warming has passed 1.7% in the mean or 3% in one direction, and a theory of first order gives no value.

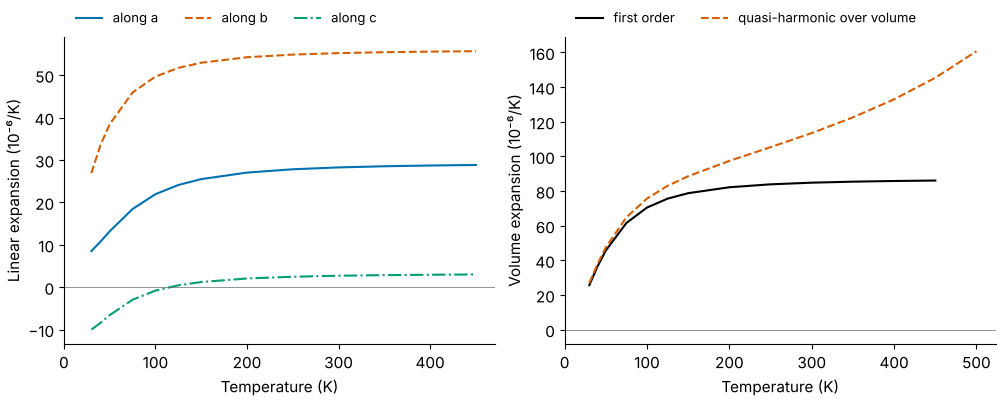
The coefficients of thermal expansion of S15, along the conventional cell's axes to first order (left) and of its volume (right). The first-order curves end before the strain from warming passes 1.7% in the mean or 3% in one direction. The quasi-harmonic curve ends where its least free energy leaves the volumes in the fit, or at 1,000 K.

#### The quasi-harmonic approximation over volume

At each of these volumes the cell's shape and the atoms were relaxed in the static potential, and the phonons were calculated again. Energies are in meV per atom, the static one being measured from the static minimum.

| Change (%) | Volume (Å³/atom) | Static energy | Static pressure (GPa) | Lowest mode (THz) | Mean (THz) | Phonons' free energy at 0 K | 300 K | 600 K | 900 K | In the fit |
| --- | --- | --- | --- | --- | --- | --- | --- | --- | --- | --- |
| −3.5 | 26.700 | 1.40 | 0.561 | 0.09 | 3.334 | 20.68 | −65.18 | −239.73 | −454.45 | no |
| −2.0 | 27.115 | 0.56 | 0.329 | 0.08 | 3.292 | 20.42 | −66.93 | −243.19 | −459.62 | yes |
| −1.0 | 27.392 | 0.14 | 0.161 | 0.08 | 3.263 | 20.24 | −67.64 | −244.58 | −461.70 | yes |
| 0.0 | 27.669 | 0.00 | 0.000 | 0.08 | 3.235 | 20.07 | −68.32 | −245.91 | −463.69 | yes |
| 1.0 | 27.945 | 0.13 | −0.150 | 0.07 | 3.207 | 19.89 | −69.00 | −247.24 | −465.68 | yes |
| 2.0 | 28.222 | 0.51 | −0.290 | 0.07 | 3.180 | 19.73 | −69.71 | −248.64 | −467.77 | yes |
| 3.5 | 28.637 | 1.51 | −0.480 | 0.06 | 3.141 | 19.48 | −70.82 | −250.82 | −471.03 | yes |
| 5.0 | 29.052 | 2.98 | −0.647 | 0.05 | 3.104 | 19.25 | −71.96 | −253.08 | −474.41 | yes |
| 7.0 | 29.605 | 5.52 | −0.819 | 0.04 | 3.061 | 18.99 | −73.44 | −256.00 | −478.78 | yes |
| 9.5 | 30.297 | 9.47 | −1.003 | 0.02 | 3.012 | 18.69 | −74.91 | −258.90 | −483.11 | no |

Modes that are imaginary or under 0.1 THz are left out of the sums, and take their entropy with them. So the fit uses the longest run of volumes round the static one in which a real lowest mode keeps a third of its frequency, the share that is left out changes by under 0.05%, the cell relaxed, and the results lie on smooth curves.

The static energy is fitted by a third-order Birch–Murnaghan curve, which gives the calculated pressures within 0.02 GPa, and the phonons' free energy by a parabola, which misses it at 300 K by at most 0.032 meV per atom. Their sum F is least at the equilibrium volume. There B = V·∂²F/∂V², α = (∂s/∂V)/B with s the entropy, and Cp = Cv + T·V·B·α².

| T (K) | Volume (Å³/atom) | B (GPa) | α volume (10⁻⁶/K) | The same to first order | Cp (J/(K mol of atoms)) |
| --- | --- | --- | --- | --- | --- |
| 0 | 27.8448 | 15.3 | 0.0 | 0.0 | 0.000 |
| 50 | 27.8734 | 15.0 | 47.5 | 45.7 | 13.299 |
| 75 | 27.9133 | 14.7 | 64.8 | 61.6 | 17.458 |
| 100 | 27.9625 | 14.4 | 75.7 | 70.5 | 20.013 |
| 125 | 28.0185 | 14.1 | 83.0 | 75.6 | 21.592 |
| 150 | 28.0789 | 13.8 | 88.6 | 78.8 | 22.615 |
| 200 | 28.2096 | 13.2 | 97.4 | 82.2 | 23.826 |
| 250 | 28.3534 | 12.6 | 105.3 | 83.9 | 24.529 |
| 300 | 28.5084 | 11.9 | 113.5 | 84.8 | 25.025 |
| 350 | 28.6771 | 11.2 | 122.5 | 85.4 | 25.438 |
| 400 | 28.8608 | 10.5 | 133.0 | 85.8 | 25.831 |
| 450 | 29.0619 | 9.7 | 145.4 | 86.1 | 26.245 |
| 500 | 29.2847 | 8.9 | 160.7 | none | 26.719 |

By 600 K the least free energy has left the volumes in the fit, and no value is given.

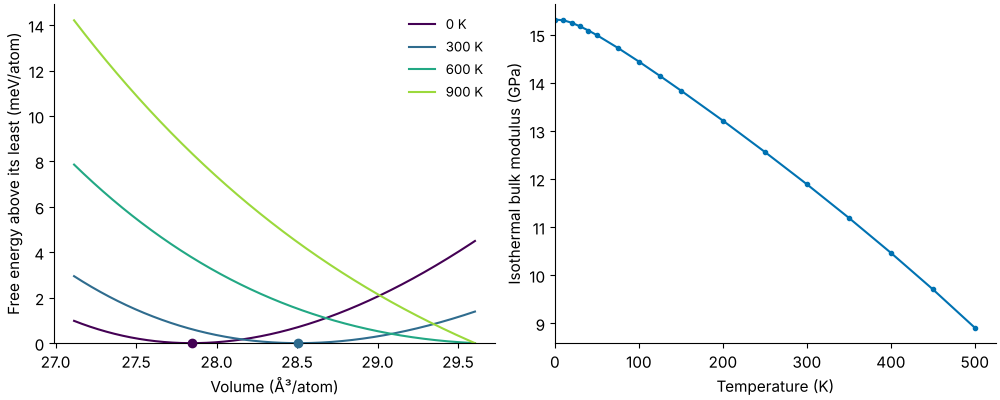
The fitted quasi-harmonic free energy of S15 against volume, each curve measured from its own lowest value, with a dot on each minimum that lies inside the range (left). The bulk modulus is the curvature at the minimum (right).

#### Error bars

The first-order calculation was repeated with a supercell of 126 atoms, a mesh of 6×4×4 and strains of ±1.0%. Its lowest mode is 0.13 THz. At 300 K the two runs give the following.

| Run | α along a (10⁻⁶/K) | along b | along c | α volume | γ = αBV/Cv | Static B (GPa) | Cp (J/(K mol of atoms)) | Entropy (J/(K mol of atoms)) |
| --- | --- | --- | --- | --- | --- | --- | --- | --- |
| Main | 28.24 | 55.19 | 2.70 | 84.84 | 0.91 | 15.54 | 24.90 | 47.66 |
| Repeated | 28.43 | 51.13 | 6.44 | 84.22 | 0.90 | 15.54 | 24.87 | 47.79 |

The fit over volume was repeated without an outer volume.

| Fit | B (GPa) | α volume (10⁻⁶/K) |
| --- | --- | --- |
| All volumes | 11.89 | 113.50 |
| Without the smallest | 11.86 | 113.61 |
| Without the largest | 11.88 | 115.02 |

| Value | Source | Arithmetic | Change |
| --- | --- | --- | --- |
| Volume expansion, first order (10⁻⁶/K) | supercell, mesh and strain | 84.22 − 84.84 | −0.62 |
| Volume expansion, first order (10⁻⁶/K) | the two theories | 113.50 − 84.84 | 28.66 |
| Volume expansion, quasi-harmonic over volume (10⁻⁶/K) | the two theories | 84.84 − 113.50 | −28.66 |
| Volume expansion, quasi-harmonic over volume (10⁻⁶/K) | the fit's range | 115.02 − 113.50 | 1.52 |
| Grüneisen parameter, αBV/Cv | supercell, mesh and strain | 0.90 − 0.91 | −0.01 |
| Grüneisen parameter, αBV/Cv | the two theories | 28.66 × 0.0107, which is BV/Cv in 10⁶ K | 0.31 |
| Cp (J/(K mol of atoms)) | supercell, mesh and strain | 24.87 − 24.90 | −0.03 |
| Cp (J/(K mol of atoms)) | the expansion's bar | 2 × 28.67/94.46 × 0.70, which is Cp − Cv; 94.46 is the sum of the principal expansions without their signs | 0.42 |
| Vibrational entropy (J/(K mol of atoms)) | supercell, mesh and strain | 47.79 − 47.66 | 0.13 |
| Static bulk modulus (GPa) | supercell, mesh and strain | 15.54 − 15.54 | 0.00 |
| Bulk modulus, quasi-harmonic over volume (GPa) | the fit's range | 11.86 − 11.89 | −0.03 |

A value's bar is the root of the sum of the squares of its changes, and at least one in the last place that is printed.

### The polymorph's values

| At 300 K | Value | Error bar | The bar covers |
| --- | --- | --- | --- |
| Volume expansion, first order (10⁻⁶/K) | 84.8 | ±28.7 | supercell, mesh and strain; the two theories |
| Volume expansion, quasi-harmonic over volume (10⁻⁶/K) | 113.5 | ±28.7 | the two theories; the fit's range |
| Grüneisen parameter, αBV/Cv | 0.91 | ±0.31 | supercell, mesh and strain; the two theories |
| Cp (J/(K mol of atoms)) | 24.90 | ±0.42 | supercell, mesh and strain; the expansion's bar |
| Vibrational entropy (J/(K mol of atoms)) | 47.66 | ±0.13 | supercell, mesh and strain |
| Static bulk modulus (GPa) | 15.5 | ±0.1 | supercell, mesh and strain |
| Bulk modulus, quasi-harmonic over volume (GPa) | 11.9 | ±0.1 | the fit's range |
| Cp (J/(g K)) | 0.307 | ±0.005 | supercell, mesh and strain; the expansion's bar |
| Debye temperature of the hot limit, from the mean square frequency (K) | 235 | not calculated | nothing |

The linear expansion of S15 at 300 K, to first order and in 10⁻⁶/K, is:

| Run | Along a | Along b | Along c | Least principal value | Middle | Greatest |
| --- | --- | --- | --- | --- | --- | --- |
| Main | 28.2 | 55.2 | 2.7 | −4.8 | 20.8 | 68.9 |
| Repeated with other settings | 28.4 | 51.1 | 6.4 | −3.3 | 24.7 | 62.8 |

As a test, six supercells were drawn from the harmonic phonons' own distribution of displacements, with zero-point motion. This is the rms force that the harmonic constants miss in them, as a share of the whole, at the first of 100, 300 and 600 K where it passes 40%. A large share need not shift an element's mean frequency much.

| T (K) | All atoms of S15 | Na | Ca | Cu | Br | Pd | Hg |
| --- | --- | --- | --- | --- | --- | --- | --- |
| 100 | 26% | 28% | 23% | 41% | 25% | 13% | 24% |
| 300 | 81% | 45% | 31% | 96% | 76% | 25% | 41% |

No bar covers anharmonicity beyond the quasi-harmonic level or the functional's error. For these phonons DFT's structure of S15 was relaxed afresh in the learned potential, which changed it by 1.5% in volume and up to 0.76 Å in an atom's place. The phonons are those of the result, which can differ from the search's structure too. In S15 81% of the rms force at 300 K isn't harmonic, so its values at that temperature and above are rough. For Cu in S15 41% of the rms force isn't harmonic at 100 K, so that element's motion is rough from there. No separate long-range electric term is added to the phonons, so the splitting of longitudinal from transverse optical modes is missing at Γ and rough near it. Values above room temperature assume that the phase survives.

## Inelastic neutron scattering of polymorph S15

The phonons here are calculated in the learned interatomic potential that was used for the structure search.

A neutron that creates a phonon loses that phonon's energy, so the scattering at each momentum transfer Q maps the spectrum. For one mode of angular frequency ω and eigenvector e, the strength is |Σ b·exp(−Q·U·Q/2)·(Q·e)/√m|²·(n + 1)·ħ/(2ω). Σ runs over the primitive cell's N atoms, b is the natural element's coherent scattering length in pymatgen's table, U the atom's mean square displacement, m its mass and n the mode's occupation. The dynamical matrix is taken at Q with the atoms' positions in its phases, so e already holds the phase factor through which the atoms interfere. S(Q, E) is the sum of the strengths in an energy bin, averaged over the directions of Q, and divided by N and by the bin's width. Modes under 0.1 THz are left out.

### Polymorph S15

The phonons are the learned potential's, from a supercell of 252 atoms. In each of 40 shells of Q, 0.25 1/Å thick, 100 vectors were drawn at random. The table gives S(Q, E) in thousandths of fm² per meV and atom, averaged over ranges of Q in 1/Å. Empty rows are skipped. Below the optical modes the scattering comes from few of the vectors, and is the least sure. Warming fills the low modes, but its thermal factor also weakens every one-phonon line, so the warm spectrum can lie under the cold one at high energies.

| Energy (meV) | 20 K, Q 0 to 2 | 20 K, Q 2 to 4 | 20 K, Q 4 to 6 | 20 K, Q 6 to 8 | 20 K, Q 8 to 10 | 300 K, Q 2 to 10 |
| --- | --- | --- | --- | --- | --- | --- |
| 0.0 to 0.9 | 8.0 | 51.1 | 118.8 | 209.9 | 190.3 | 431.2 |
| 0.9 to 1.8 | 17.9 | 120.9 | 282.9 | 538.1 | 838.8 | 881.3 |
| 1.8 to 2.7 | 35.2 | 334.2 | 767.7 | 1343.4 | 1911.9 | 1608.1 |
| 2.7 to 3.6 | 32.0 | 326.7 | 765.4 | 1364.1 | 1951.7 | 1457.5 |
| 3.6 to 4.5 | 21.8 | 240.8 | 564.9 | 969.6 | 1394.6 | 942.3 |
| 4.5 to 5.3 | 19.1 | 217.8 | 516.1 | 874.5 | 1259.1 | 747.6 |
| 5.3 to 6.2 | 12.4 | 146.4 | 340.7 | 567.5 | 828.1 | 444.5 |
| 6.2 to 7.1 | 8.4 | 100.9 | 248.6 | 426.3 | 603.8 | 307.2 |
| 7.1 to 8.0 | 7.4 | 81.8 | 198.6 | 347.0 | 490.8 | 232.1 |
| 8.0 to 8.9 | 6.8 | 65.2 | 159.6 | 279.4 | 394.9 | 176.6 |
| 8.9 to 9.8 | 5.8 | 48.0 | 125.1 | 228.4 | 309.6 | 134.2 |
| 9.8 to 10.7 | 3.6 | 31.8 | 80.1 | 142.7 | 207.4 | 85.4 |
| 10.7 to 11.6 | 3.6 | 27.9 | 68.6 | 120.2 | 174.1 | 65.7 |
| 11.6 to 12.5 | 2.8 | 19.7 | 47.9 | 82.4 | 124.2 | 45.5 |
| 12.5 to 13.4 | 2.3 | 16.5 | 41.4 | 76.0 | 107.7 | 38.4 |
| 13.4 to 14.2 | 5.1 | 32.9 | 82.8 | 145.4 | 219.2 | 72.9 |
| 14.2 to 15.1 | 3.1 | 17.0 | 44.6 | 78.6 | 104.5 | 34.1 |
| 15.1 to 16.0 | 3.7 | 20.3 | 52.0 | 86.9 | 124.8 | 36.2 |
| 16.0 to 16.9 | 4.2 | 23.5 | 59.7 | 107.1 | 152.1 | 41.7 |
| 16.9 to 17.8 | 4.0 | 21.6 | 54.8 | 99.0 | 133.5 | 35.2 |
| 17.8 to 18.7 | 4.6 | 24.0 | 60.8 | 101.5 | 144.7 | 37.0 |
| 18.7 to 19.6 | 3.6 | 17.8 | 45.0 | 77.9 | 108.4 | 27.6 |
| 19.6 to 20.5 | 3.9 | 19.4 | 50.5 | 82.4 | 118.8 | 30.6 |
| 20.5 to 21.4 | 5.3 | 26.4 | 73.6 | 124.0 | 173.8 | 43.6 |
| 21.4 to 22.3 | 3.7 | 16.8 | 47.6 | 79.4 | 108.6 | 26.2 |
| 22.3 to 23.1 | 3.9 | 17.3 | 45.4 | 78.9 | 114.0 | 26.2 |
| 23.1 to 24.0 | 4.0 | 16.4 | 43.5 | 76.6 | 107.1 | 23.2 |
| 24.0 to 24.9 | 2.5 | 11.2 | 30.1 | 51.4 | 71.7 | 15.7 |
| 24.9 to 25.8 | 1.2 | 5.0 | 13.5 | 23.8 | 35.0 | 8.6 |
| 25.8 to 26.7 | 2.6 | 10.3 | 29.3 | 51.0 | 72.5 | 12.9 |
| 26.7 to 27.6 | 1.1 | 4.9 | 13.2 | 22.8 | 32.2 | 7.2 |
| 27.6 to 28.5 | 1.4 | 4.9 | 15.0 | 23.9 | 32.8 | 6.6 |
| 30.3 to 31.2 | 0.4 | 1.4 | 4.1 | 7.8 | 10.2 | 2.9 |
| 31.2 to 32.0 | 1.7 | 5.5 | 17.0 | 34.8 | 49.5 | 10.0 |
| 33.8 to 34.7 | 0.5 | 1.8 | 5.4 | 11.4 | 15.3 | 2.4 |

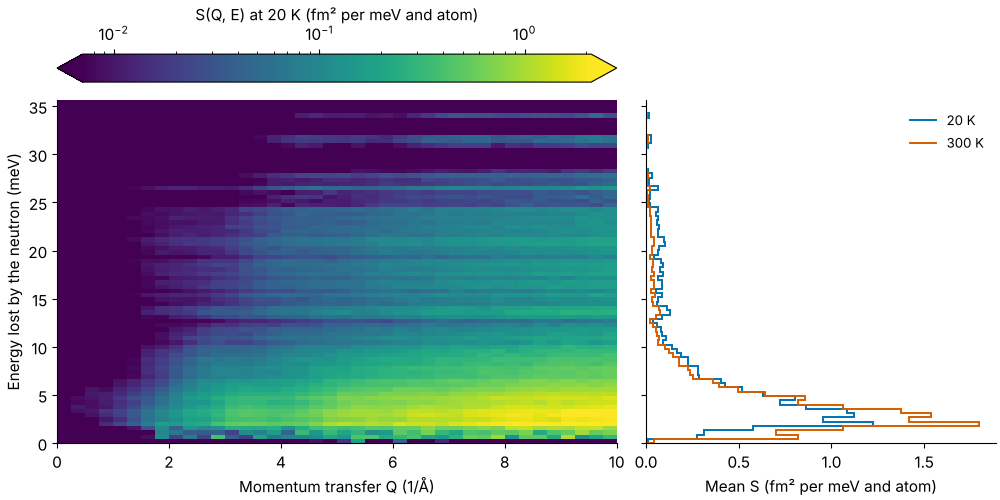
The coherent one-phonon scattering by a powder of S15 at 20 K (left, on a logarithmic scale), and its mean over Q from 2 to 10 1/Å at two temperatures (right). The speckle comes from sampling 100 vectors in each shell of Q.

These are the peaks of the mean spectrum at 20 K. A peak is a bin, 0.45 meV wide, that stands over three combined standard errors above the dip between it and any higher one. The search starts after the first bin that lies wholly above 0.1 THz, and at most the ten highest are listed.

| Energy (meV) | THz | S (fm² per meV and atom) | Standard error of S over ten batches of directions |
| --- | --- | --- | --- |
| 2.0 | 0.48 | 1.2259 | ±0.0198 |
| 2.9 | 0.70 | 1.1211 | ±0.0076 |
| 4.7 | 1.13 | 0.8017 | ±0.0072 |
| 10.9 | 2.64 | 0.1086 | ±0.0015 |
| 13.6 | 3.28 | 0.1274 | ±0.0010 |
| 15.4 | 3.71 | 0.0878 | ±0.0014 |
| 16.2 | 3.93 | 0.0859 | ±0.0011 |
| 17.6 | 4.25 | 0.0916 | ±0.0013 |
| 18.5 | 4.47 | 0.0888 | ±0.0010 |
| 20.7 | 5.00 | 0.1007 | ±0.0008 |

### Limits

As a test, six supercells were drawn from the harmonic phonons' own distribution of displacements, with zero-point motion. This is the rms force that the harmonic constants miss in them, as a share of the whole, at the first of 100, 300 and 600 K where it passes 40%. A large share need not shift an element's mean frequency much.

| T (K) | All atoms of S15 | Na | Ca | Cu | Br | Pd | Hg |
| --- | --- | --- | --- | --- | --- | --- | --- |
| 100 | 26% | 28% | 23% | 41% | 25% | 13% | 24% |
| 300 | 81% | 45% | 31% | 96% | 76% | 25% | 41% |

The bars cover the sampling alone. Incoherent scattering, absorption, scattering by several phonons and the modes' widths are left out, as is which Q and E an instrument can reach. For these phonons DFT's structure of S15 was relaxed afresh in the learned potential, which changed it by 1.5% in volume and up to 0.76 Å in an atom's place. The phonons are those of the result, which can differ from the search's structure too. In S15 81% of the rms force at 300 K isn't harmonic, so its values at that temperature and above are rough. For Cu in S15 41% of the rms force isn't harmonic at 100 K, so that element's motion is rough from there. No separate long-range electric term is added to the phonons, so the splitting of longitudinal from transverse optical modes is missing at Γ and rough near it. Neutrons are strongly absorbed by natural Hg, and that absorption is left out.

## Powder patterns and thermal motion of polymorph S15

DFT here is VASP in r²SCAN+rVV10.

The phonons here are calculated in the learned interatomic potential that was used for the structure search.

A powder pattern is how a laboratory would recognise the phase. The lines' places follow from the cell by Bragg's law, λ = 2d sin θ, and their strengths from the structure factor F = Σ f·exp(−2π² g·U·g)·exp(2πi g·r), summed over the atoms. Here g is the reciprocal vector of length 1/d, r an atom's place, U its tensor of mean square displacements, and f its scattering strength. For X-rays f starts at the atomic number and falls with sin θ/λ, and for neutrons it's a fixed length, which doesn't grow with the atomic number. Both come from standard tables for neutral, natural atoms. The wavelength is set to λ = 1.5406 Å (copper Kα₁) throughout.

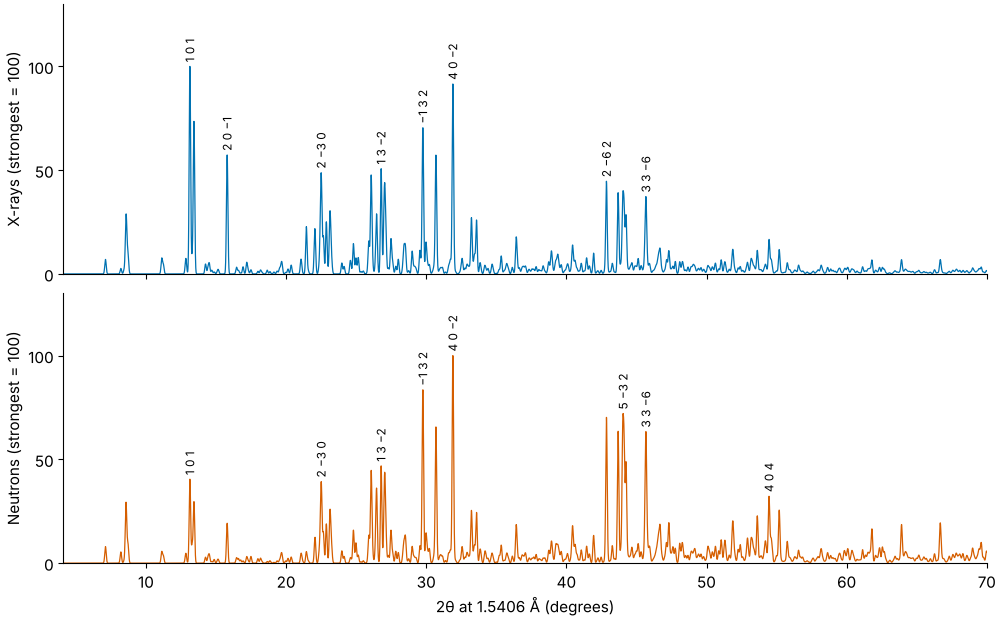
The calculated powder pattern of S15, for X-rays (top) and neutrons (bottom). Lines are given a full width of 0.12°, and some strong peaks are labelled, in the conventional cell of S15, by the reflection that adds the most at their top.

### Polymorph S15

DFT's static cell, in P1, has a = 11.984, b = 12.447 and c = 13.995 Å, with α = 106.0°, β = 104.9° and γ = 111.2°. The thermal strain comes from the learned potential's phonons in twelve strained cells. To first order it is the elastic compliance times Σ E·γ/V, where E is a mode's energy with its zero-point part, γ its Grüneisen tensor and V the volume. At 300 K that gives 0.91%, 1.70% and 0.11% along a, b and c. The cell then has a = 12.093, b = 12.660 and c = 14.011 Å, with α = 105.3°, β = 104.7° and γ = 112.0°, which is 2.7% larger in volume. The fractional coordinates are left as DFT's.

#### Thermal motion

An atom of mass m has U = Σ E·e·e*/(m·ω²), averaged over the mesh's wave vectors and summed over the branches, where E is a mode's energy with its zero-point part and e the atom's part of its eigenvector. These come from the learned potential's harmonic phonons, on a mesh of 6×6×6. A finite mesh misses a little of the longest waves' motion. At 300 K the distinct sites have the following, in Å², with B = 8π²U for the mean.

| Element and Wyckoff letter | x | y | z | Least U | Middle | Greatest | Mean U | B |
| --- | --- | --- | --- | --- | --- | --- | --- | --- |
| Na a | 0.8845 | 0.0815 | 0.8646 | 0.0279 | 0.0379 | 0.0573 | 0.0411 | 3.24 |
| Na a | 0.8780 | 0.4091 | 0.8675 | 0.0275 | 0.0358 | 0.0513 | 0.0382 | 3.01 |
| Na a | 0.3866 | 0.5659 | 0.8454 | 0.0253 | 0.0430 | 0.0528 | 0.0404 | 3.19 |
| Na a | 0.2349 | 0.7639 | 0.5284 | 0.0292 | 0.0494 | 0.0710 | 0.0499 | 3.94 |
| Na a | 0.7497 | 0.9293 | 0.5248 | 0.0270 | 0.0362 | 0.0485 | 0.0372 | 2.94 |
| Na a | 0.7224 | 0.2426 | 0.5154 | 0.0283 | 0.0398 | 0.0527 | 0.0403 | 3.18 |
| Na a | 0.8902 | 0.7377 | 0.8464 | 0.0260 | 0.0330 | 0.0642 | 0.0411 | 3.24 |
| Na a | 0.5662 | 0.0718 | 0.1791 | 0.0310 | 0.0321 | 0.0426 | 0.0352 | 2.78 |
| Na a | 0.5574 | 0.4148 | 0.1716 | 0.0330 | 0.0341 | 0.0584 | 0.0418 | 3.30 |
| Ca a | 0.5566 | 0.7428 | 0.1915 | 0.0210 | 0.0237 | 0.0305 | 0.0251 | 1.98 |
| Cu a | 0.5188 | 0.6204 | 0.4632 | 0.0339 | 0.0808 | 0.1014 | 0.0720 | 5.69 |
| Cu a | 0.5352 | 0.1783 | 0.8825 | 0.0294 | 0.0501 | 0.0961 | 0.0585 | 4.62 |
| Cu a | 0.2116 | 0.1327 | 0.6873 | 0.0325 | 0.0493 | 0.0604 | 0.0474 | 3.74 |
| Cu a | 0.4342 | 0.2906 | 0.3152 | 0.0318 | 0.0473 | 0.1680 | 0.0824 | 6.50 |
| Cu a | 0.1877 | 0.7841 | 0.1805 | 0.0316 | 0.0486 | 0.2240 | 0.1014 | 8.01 |
| Cu a | 0.3156 | 0.5186 | 0.5009 | 0.0401 | 0.0640 | 0.1179 | 0.0740 | 5.84 |
| Cu a | 0.1865 | 0.4638 | 0.2002 | 0.0340 | 0.0466 | 0.0583 | 0.0463 | 3.66 |
| Cu a | 0.1836 | 0.3841 | 0.9496 | 0.0311 | 0.0483 | 0.0908 | 0.0568 | 4.48 |
| Cu a | 0.1952 | 0.1143 | 0.1815 | 0.0360 | 0.0406 | 0.0599 | 0.0455 | 3.59 |
| Br a | 0.9845 | 0.9888 | 0.0202 | 0.0270 | 0.0308 | 0.0344 | 0.0307 | 2.43 |
| Br a | 0.7765 | 0.1566 | 0.6913 | 0.0215 | 0.0287 | 0.0314 | 0.0272 | 2.15 |
| Br a | 0.4904 | 0.8046 | 0.5249 | 0.0245 | 0.0259 | 0.0536 | 0.0347 | 2.74 |
| Br a | 0.0026 | 0.9857 | 0.5336 | 0.0234 | 0.0324 | 0.0915 | 0.0491 | 3.88 |
| Br a | 0.0153 | 0.3416 | 0.0204 | 0.0243 | 0.0311 | 0.0358 | 0.0304 | 2.40 |
| Br a | 0.7804 | 0.4777 | 0.6891 | 0.0240 | 0.0335 | 0.0357 | 0.0311 | 2.45 |
| Br a | 0.4720 | 0.1287 | 0.5324 | 0.0245 | 0.0338 | 0.0379 | 0.0320 | 2.53 |
| Br a | 0.9919 | 0.3268 | 0.5379 | 0.0300 | 0.0372 | 0.0677 | 0.0450 | 3.55 |
| Br a | 0.9804 | 0.6674 | 0.0259 | 0.0304 | 0.0340 | 0.0396 | 0.0347 | 2.74 |
| Br a | 0.7870 | 0.8281 | 0.6881 | 0.0208 | 0.0274 | 0.0427 | 0.0303 | 2.39 |
| Br a | 0.4604 | 0.4314 | 0.4896 | 0.0269 | 0.0415 | 0.0634 | 0.0439 | 3.47 |
| Br a | 0.9957 | 0.6706 | 0.5608 | 0.0260 | 0.0423 | 0.0724 | 0.0469 | 3.71 |
| Br a | 0.3371 | 0.6570 | 0.6715 | 0.0211 | 0.0268 | 0.0565 | 0.0348 | 2.75 |
| Br a | 0.1298 | 0.8054 | 0.3406 | 0.0299 | 0.0339 | 0.0593 | 0.0410 | 3.24 |
| Br a | 0.8080 | 0.4735 | 0.1665 | 0.0261 | 0.0401 | 0.0875 | 0.0512 | 4.04 |
| Br a | 0.3167 | 0.6772 | 0.2214 | 0.0239 | 0.0290 | 0.0605 | 0.0378 | 2.98 |
| Br a | 0.3345 | 0.0175 | 0.7015 | 0.0196 | 0.0369 | 0.0397 | 0.0321 | 2.53 |
| Br a | 0.1345 | 0.1517 | 0.3397 | 0.0282 | 0.0318 | 0.0433 | 0.0344 | 2.72 |
| Br a | 0.7838 | 0.7883 | 0.1476 | 0.0275 | 0.0318 | 0.0738 | 0.0444 | 3.50 |
| Br a | 0.3205 | 0.0033 | 0.2110 | 0.0256 | 0.0273 | 0.0722 | 0.0417 | 3.30 |
| Br a | 0.3106 | 0.3280 | 0.6716 | 0.0223 | 0.0313 | 0.0433 | 0.0323 | 2.55 |
| Br a | 0.1339 | 0.4862 | 0.3571 | 0.0269 | 0.0324 | 0.0358 | 0.0317 | 2.50 |
| Br a | 0.8024 | 0.1385 | 0.1422 | 0.0297 | 0.0411 | 0.0756 | 0.0488 | 3.85 |
| Br a | 0.2981 | 0.3272 | 0.1845 | 0.0216 | 0.0289 | 0.0352 | 0.0286 | 2.25 |
| Br a | 0.6471 | 0.3170 | 0.3411 | 0.0281 | 0.0288 | 0.0383 | 0.0318 | 2.51 |
| Br a | 0.4229 | 0.4909 | 0.0224 | 0.0217 | 0.0273 | 0.0311 | 0.0267 | 2.11 |
| Br a | 0.1371 | 0.1622 | 0.8355 | 0.0240 | 0.0276 | 0.0381 | 0.0299 | 2.36 |
| Br a | 0.6405 | 0.3872 | 0.9001 | 0.0260 | 0.0351 | 0.0493 | 0.0368 | 2.91 |
| Br a | 0.6488 | 0.6572 | 0.3561 | 0.0236 | 0.0316 | 0.0419 | 0.0324 | 2.56 |
| Br a | 0.4606 | 0.8164 | 0.0187 | 0.0233 | 0.0269 | 0.0304 | 0.0269 | 2.12 |
| Br a | 0.1240 | 0.4899 | 0.8320 | 0.0253 | 0.0297 | 0.0313 | 0.0287 | 2.27 |
| Br a | 0.6303 | 0.6839 | 0.8301 | 0.0234 | 0.0256 | 0.0849 | 0.0446 | 3.53 |
| Br a | 0.6668 | 0.9954 | 0.3489 | 0.0214 | 0.0255 | 0.0539 | 0.0336 | 2.65 |
| Br a | 0.4604 | 0.1600 | 0.0238 | 0.0239 | 0.0257 | 0.0359 | 0.0285 | 2.25 |
| Br a | 0.1463 | 0.8228 | 0.8423 | 0.0274 | 0.0343 | 0.0375 | 0.0331 | 2.61 |
| Br a | 0.6224 | 0.0290 | 0.8476 | 0.0248 | 0.0299 | 0.0498 | 0.0348 | 2.75 |
| Pd a | 0.5519 | 0.0822 | 0.6900 | 0.0198 | 0.0230 | 0.0268 | 0.0232 | 1.83 |
| Pd a | 0.5626 | 0.7439 | 0.6797 | 0.0193 | 0.0229 | 0.0281 | 0.0235 | 1.85 |
| Hg a | 0.5488 | 0.3754 | 0.6929 | 0.0232 | 0.0378 | 0.0559 | 0.0390 | 3.08 |
| Hg a | 0.9814 | 0.9279 | 0.3311 | 0.0346 | 0.0434 | 0.0517 | 0.0433 | 3.42 |
| Hg a | 0.9235 | 0.2323 | 0.3398 | 0.0326 | 0.0421 | 0.0531 | 0.0426 | 3.36 |
| Hg a | 0.8987 | 0.5697 | 0.3636 | 0.0226 | 0.0491 | 0.0592 | 0.0437 | 3.45 |
| Hg a | 0.2086 | 0.7235 | 0.9928 | 0.0255 | 0.0427 | 0.0672 | 0.0451 | 3.56 |
| Hg a | 0.2064 | 0.0583 | 0.9820 | 0.0281 | 0.0387 | 0.0745 | 0.0471 | 3.72 |

| T (K) | Mean U of Na | Mean U of Ca | Mean U of Cu | Mean U of Br | Mean U of Pd | Mean U of Hg |
| --- | --- | --- | --- | --- | --- | --- |
| 0 | 0.0064 | 0.0033 | 0.0050 | 0.0032 | 0.0020 | 0.0025 |
| 100 | 0.0150 | 0.0092 | 0.0222 | 0.0123 | 0.0081 | 0.0147 |
| 200 | 0.0275 | 0.0170 | 0.0435 | 0.0239 | 0.0156 | 0.0290 |
| 300 | 0.0406 | 0.0251 | 0.0649 | 0.0356 | 0.0233 | 0.0435 |
| 400 | 0.0538 | 0.0333 | 0.0864 | 0.0474 | 0.0310 | 0.0579 |
| 600 | 0.0803 | 0.0497 | 0.1295 | 0.0710 | 0.0465 | 0.0868 |
| 900 | 0.1202 | 0.0744 | 0.1942 | 0.1064 | 0.0696 | 0.1302 |

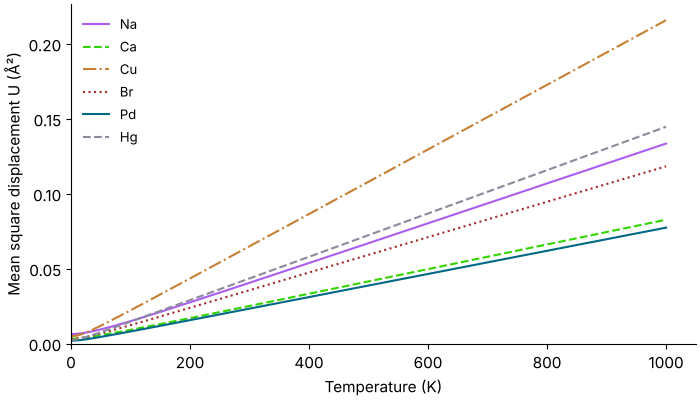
The harmonic mean square displacement along one direction in S15, averaged over directions and over each element's atoms. What remains at 0 K is zero-point motion.

#### The strongest X-ray line, worked through

For 1 0 1, d = 6.7346 Å, so 2θ = 13.14° and sin θ/λ = 0.0742 per Å. Each element's sum is over its atoms in the calculated cell of 63, and holds their phases and thermal factors.

| Element | f (electrons) | Sum, real part | Imaginary part |
| --- | --- | --- | --- |
| Na | 10.19 | −0.157 | −2.972 |
| Ca | 18.25 | −0.012 | −0.991 |
| Cu | 27.87 | −0.096 | 0.637 |
| Br | 33.51 | 0.081 | −0.478 |
| Pd | 44.36 | 0.098 | 1.979 |
| Hg | 77.70 | 0.181 | 5.704 |

Adding f times each sum gives |F| = 484.7 electrons. The line's strength is |F|² times the number of equivalent reflections, 2, times the Lorentz and polarisation factor (1 + cos²2θ)/(sin²θ·cos θ) = 149.9. Neutrons have the same form without the factor 1 + cos²2θ.

#### Lines

From 2θ = 3.1° to 70°, 458 distinct reflections reach 1% of the strongest for X-rays or for neutrons. These are the 150 strongest. Reflections that overlap are listed apart.

| h k l | d (Å) | 2θ (°) | Equivalents | X-ray F (electrons) | X-ray strength (strongest = 100) | Neutron F (fm) | Neutron strength (strongest = 100) |
| --- | --- | --- | --- | --- | --- | --- | --- |
| 0 0 1 | 12.4202 | 7.11 | 2 | 69.0 | 7.0 | 17.0 | 8.1 |
| 0 1 0 | 10.7601 | 8.21 | 2 | 49.1 | 2.7 | 16.1 | 5.5 |
| 1 0 0 | 10.3082 | 8.57 | 2 | 147.5 | 21.9 | 36.8 | 26.1 |
| 1 −1 0 | 10.2465 | 8.62 | 2 | 99.6 | 9.9 | 16.7 | 5.3 |
| 1 0 −1 | 10.1333 | 8.72 | 2 | 94.8 | 8.8 | 21.5 | 8.6 |
| −1 1 1 | 7.9449 | 11.13 | 2 | 111.4 | 7.4 | 21.8 | 5.5 |
| 1 −1 1 | 7.8636 | 11.24 | 2 | 86.1 | 4.3 | 17.5 | 3.4 |
| 0 1 1 | 6.8827 | 12.85 | 2 | 127.6 | 7.2 | 23.1 | 4.6 |
| 1 0 1 | 6.7346 | 13.14 | 2 | 484.7 | 100.0 | 70.3 | 40.8 |
| 0 1 −2 | 6.6538 | 13.30 | 2 | 131.1 | 7.1 | 32.5 | 8.5 |
| 1 0 −2 | 6.5893 | 13.43 | 2 | 424.3 | 73.3 | 61.2 | 29.6 |
| 0 0 2 | 6.2101 | 14.25 | 2 | 115.2 | 4.8 | 20.3 | 2.9 |
| 1 −2 0 | 6.0957 | 14.52 | 2 | 118.0 | 4.8 | 24.1 | 3.9 |
| 2 0 −1 | 5.6063 | 15.79 | 2 | 442.8 | 57.3 | 58.2 | 19.4 |
| 0 2 0 | 5.3800 | 16.46 | 2 | 109.4 | 3.2 | 22.4 | 2.7 |
| 0 2 −2 | 5.2329 | 16.93 | 2 | 116.5 | 3.4 | 14.8 | 1.1 |
| 2 0 0 | 5.1541 | 17.19 | 2 | 149.0 | 5.5 | 25.2 | 3.1 |
| 1 2 −1 | 4.5013 | 19.71 | 2 | 140.2 | 3.6 | 28.4 | 3.0 |
| 2 1 −2 | 4.3578 | 20.36 | 2 | 154.8 | 4.2 | 29.1 | 2.9 |
| 1 −3 1 | 4.2167 | 21.05 | 2 | 165.5 | 4.4 | 24.7 | 2.0 |
| 0 0 3 | 4.1401 | 21.45 | 2 | 382.3 | 22.8 | 42.1 | 5.6 |
| 1 −3 0 | 4.0299 | 22.04 | 2 | 299.1 | 13.2 | 38.0 | 4.3 |
| −3 1 1 | 4.0235 | 22.08 | 2 | 261.8 | 10.1 | 54.9 | 9.0 |
| 1 −3 2 | 3.9567 | 22.45 | 2 | 363.8 | 18.7 | 65.0 | 12.2 |
| 2 −3 0 | 3.9455 | 22.52 | 2 | 522.3 | 38.4 | 106.9 | 32.7 |
| 2 −3 1 | 3.9205 | 22.66 | 2 | 353.4 | 17.4 | 69.3 | 13.6 |
| 0 3 −1 | 3.8852 | 22.87 | 2 | 427.2 | 24.9 | 82.6 | 19.0 |
| 0 3 −2 | 3.8426 | 23.13 | 2 | 381.1 | 19.3 | 75.9 | 15.7 |
| 1 −2 3 | 3.8411 | 23.14 | 2 | 233.6 | 7.3 | 52.8 | 7.6 |
| 3 −2 0 | 3.8318 | 23.19 | 2 | 167.0 | 3.7 | 29.5 | 2.4 |
| 1 −1 3 | 3.8247 | 23.24 | 2 | 196.6 | 5.1 | 48.7 | 6.4 |
| 3 0 −1 | 3.7084 | 23.98 | 2 | 206.6 | 5.3 | 48.5 | 6.0 |
| 3 0 −2 | 3.6836 | 24.14 | 2 | 171.5 | 3.6 | 36.0 | 3.2 |
| −2 3 1 | 3.6183 | 24.58 | 2 | 227.8 | 6.1 | 30.1 | 2.2 |
| 0 3 0 | 3.5867 | 24.80 | 2 | 356.3 | 14.6 | 82.1 | 16.0 |
| 2 −3 2 | 3.5613 | 24.98 | 2 | 260.3 | 7.7 | 64.9 | 9.9 |
| −1 3 1 | 3.5384 | 25.15 | 2 | 265.6 | 7.9 | 41.1 | 3.9 |
| 1 −3 3 | 3.4407 | 25.87 | 2 | 215.9 | 4.9 | 38.5 | 3.2 |
| 3 0 0 | 3.4361 | 25.91 | 2 | 321.9 | 10.9 | 66.5 | 9.7 |
| 3 −3 0 | 3.4155 | 26.07 | 2 | 656.9 | 44.7 | 139.8 | 42.3 |
| 1 0 3 | 3.4057 | 26.14 | 2 | 263.0 | 7.1 | 56.2 | 6.8 |
| 3 0 −3 | 3.3778 | 26.36 | 2 | 156.6 | 2.5 | 43.9 | 4.1 |
| 2 0 2 | 3.3673 | 26.45 | 2 | 454.0 | 20.7 | 114.6 | 27.6 |
| 1 0 −4 | 3.3612 | 26.50 | 2 | 221.6 | 4.9 | 52.1 | 5.7 |
| 1 3 −2 | 3.3260 | 26.78 | 2 | 718.2 | 50.4 | 151.2 | 47.0 |
| −3 3 1 | 3.3021 | 26.98 | 2 | 403.3 | 15.7 | 72.0 | 10.5 |
| 2 0 −4 | 3.2947 | 27.04 | 2 | 533.0 | 27.2 | 127.3 | 32.7 |
| 1 2 −4 | 3.2936 | 27.05 | 2 | 202.4 | 3.9 | 35.4 | 2.5 |
| 3 −3 1 | 3.2845 | 27.13 | 2 | 397.6 | 15.0 | 76.5 | 11.7 |
| 2 1 −4 | 3.2643 | 27.30 | 2 | 174.1 | 2.8 | 43.4 | 3.7 |
| 1 3 −1 | 3.2432 | 27.48 | 2 | 416.9 | 16.1 | 88.3 | 15.2 |
| 3 1 −2 | 3.2287 | 27.61 | 2 | 243.2 | 5.4 | 47.9 | 4.4 |
| 2 −2 3 | 3.2037 | 27.82 | 2 | 202.2 | 3.7 | 55.1 | 5.8 |
| 1 3 −3 | 3.1833 | 28.01 | 2 | 282.0 | 7.1 | 52.3 | 5.2 |
| −2 3 2 | 3.1390 | 28.41 | 2 | 365.3 | 11.5 | 68.3 | 8.6 |
| 0 3 1 | 3.1283 | 28.51 | 2 | 363.4 | 11.3 | 74.5 | 10.1 |
| 2 −3 3 | 3.0773 | 28.99 | 2 | 359.3 | 10.7 | 66.9 | 7.9 |
| 0 3 −4 | 3.0210 | 29.55 | 2 | 338.5 | 9.1 | 61.4 | 6.4 |
| −4 2 1 | 3.0045 | 29.71 | 2 | 206.0 | 3.3 | 49.9 | 4.2 |
| −1 3 2 | 2.9997 | 29.76 | 2 | 928.4 | 67.3 | 219.8 | 81.2 |
| 1 3 0 | 2.9786 | 29.98 | 2 | 333.6 | 8.6 | 65.6 | 7.1 |
| −4 1 1 | 2.9752 | 30.01 | 2 | 201.4 | 3.1 | 50.4 | 4.2 |
| 1 −4 0 | 2.9681 | 30.08 | 2 | 212.6 | 3.4 | 47.0 | 3.6 |
| 3 0 −4 | 2.9545 | 30.23 | 2 | 237.2 | 4.3 | 63.9 | 6.7 |
| 1 −3 4 | 2.9107 | 30.69 | 2 | 865.5 | 54.8 | 201.6 | 64.4 |
| −4 3 1 | 2.8187 | 31.72 | 2 | 244.4 | 4.1 | 49.8 | 3.7 |
| 4 0 −2 | 2.8031 | 31.90 | 2 | 1157.4 | 90.1 | 260.3 | 100.0 |
| 4 0 −1 | 2.7479 | 32.56 | 2 | 298.6 | 5.7 | 69.3 | 6.8 |
| 4 0 −3 | 2.7211 | 32.89 | 2 | 211.1 | 2.8 | 49.6 | 3.4 |
| 1 0 4 | 2.6943 | 33.22 | 2 | 638.9 | 25.2 | 132.4 | 24.0 |
| −2 3 3 | 2.6768 | 33.45 | 2 | 265.5 | 4.3 | 52.8 | 3.8 |
| 0 3 2 | 2.6764 | 33.45 | 2 | 238.3 | 3.4 | 43.8 | 2.6 |
| 1 0 −5 | 2.6660 | 33.59 | 2 | 628.3 | 23.8 | 128.8 | 22.2 |
| 2 3 −1 | 2.6470 | 33.84 | 2 | 276.1 | 4.5 | 60.1 | 4.8 |
| −1 3 3 | 2.5370 | 35.35 | 2 | 396.6 | 8.5 | 83.0 | 8.4 |
| −4 3 3 | 2.4661 | 36.40 | 2 | 252.1 | 3.2 | 56.6 | 3.7 |
| 1 −3 5 | 2.4651 | 36.42 | 2 | 489.4 | 12.1 | 102.1 | 12.0 |
| 4 −3 2 | 2.4599 | 36.50 | 2 | 285.9 | 4.1 | 56.5 | 3.7 |
| 2 3 −5 | 2.3757 | 37.84 | 2 | 260.0 | 3.1 | 60.1 | 3.9 |
| 4 0 1 | 2.3461 | 38.33 | 2 | 266.8 | 3.2 | 39.9 | 1.7 |
| −5 3 2 | 2.3220 | 38.75 | 2 | 307.4 | 4.2 | 68.2 | 4.8 |
| 1 3 2 | 2.3131 | 38.90 | 2 | 295.4 | 3.8 | 52.0 | 2.8 |
| −3 3 4 | 2.3096 | 38.96 | 2 | 376.4 | 6.2 | 79.5 | 6.5 |
| 0 3 3 | 2.2942 | 39.24 | 2 | 264.9 | 3.0 | 74.0 | 5.5 |
| 2 0 4 | 2.2905 | 39.30 | 2 | 276.0 | 3.2 | 66.1 | 4.4 |
| 3 −3 4 | 2.2856 | 39.39 | 2 | 402.5 | 6.9 | 76.8 | 5.9 |
| 3 3 −2 | 2.2810 | 39.47 | 2 | 265.5 | 3.0 | 65.3 | 4.3 |
| 1 3 −6 | 2.2286 | 40.44 | 2 | 521.8 | 10.9 | 121.7 | 14.2 |
| 3 0 −6 | 2.1964 | 41.06 | 2 | 335.3 | 4.3 | 77.3 | 5.6 |
| 5 0 −1 | 2.1771 | 41.44 | 2 | 433.0 | 7.1 | 90.4 | 7.5 |
| 5 0 −4 | 2.1522 | 41.94 | 2 | 432.4 | 6.9 | 103.7 | 9.6 |
| 2 −6 2 | 2.1083 | 42.86 | 2 | 1104.0 | 42.8 | 282.5 | 68.8 |
| 2 −6 1 | 2.0890 | 43.28 | 2 | 366.9 | 4.6 | 97.9 | 8.1 |
| 3 −6 2 | 2.0708 | 43.68 | 2 | 263.8 | 2.3 | 66.4 | 3.7 |
| 0 0 6 | 2.0700 | 43.69 | 2 | 1037.3 | 36.2 | 267.6 | 59.7 |
| 5 0 0 | 2.0616 | 43.88 | 2 | 301.0 | 3.0 | 72.9 | 4.4 |
| 5 −3 2 | 2.0554 | 44.02 | 2 | 979.7 | 31.8 | 265.5 | 58.0 |
| −5 3 4 | 2.0513 | 44.11 | 2 | 921.3 | 27.9 | 248.2 | 50.5 |
| 3 3 0 | 2.0449 | 44.26 | 2 | 885.6 | 25.6 | 236.8 | 45.7 |
| −4 1 6 | 2.0133 | 44.99 | 2 | 245.2 | 1.9 | 70.0 | 3.9 |
| 3 −6 3 | 2.0075 | 45.13 | 2 | 470.0 | 6.9 | 104.4 | 8.6 |
| 3 −3 5 | 1.9990 | 45.33 | 2 | 324.4 | 3.3 | 78.2 | 4.8 |
| 2 3 2 | 1.9881 | 45.59 | 2 | 359.6 | 4.0 | 95.5 | 7.1 |
| 0 3 4 | 1.9868 | 45.62 | 2 | 429.4 | 5.6 | 99.6 | 7.7 |
| 1 −6 4 | 1.9850 | 45.67 | 2 | 404.7 | 5.0 | 90.5 | 6.3 |
| 3 3 −6 | 1.9846 | 45.68 | 2 | 908.3 | 25.1 | 248.8 | 47.8 |
| −2 3 5 | 1.9818 | 45.74 | 2 | 373.1 | 4.2 | 75.5 | 4.4 |
| −4 3 5 | 1.9809 | 45.77 | 2 | 214.6 | 1.4 | 73.5 | 4.2 |
| 4 −6 0 | 1.9728 | 45.97 | 2 | 235.7 | 1.7 | 68.2 | 3.5 |
| 3 0 4 | 1.9526 | 46.47 | 2 | 291.0 | 2.5 | 75.6 | 4.3 |
| 6 −3 0 | 1.9496 | 46.55 | 2 | 380.7 | 4.2 | 89.8 | 6.0 |
| 2 −3 6 | 1.9476 | 46.60 | 2 | 419.7 | 5.1 | 100.4 | 7.5 |
| −6 3 3 | 1.9441 | 46.68 | 2 | 581.4 | 9.8 | 141.2 | 14.8 |
| 0 3 −7 | 1.9260 | 47.15 | 2 | 331.9 | 3.1 | 68.0 | 3.4 |
| 4 3 −2 | 1.9197 | 47.31 | 2 | 556.6 | 8.7 | 146.7 | 15.6 |
| −4 2 6 | 1.9088 | 47.60 | 2 | 336.1 | 3.1 | 95.1 | 6.5 |
| −2 6 1 | 1.9020 | 47.78 | 2 | 424.0 | 4.9 | 83.1 | 4.9 |
| 4 3 −5 | 1.8908 | 48.08 | 2 | 390.5 | 4.1 | 94.2 | 6.3 |
| 5 −6 1 | 1.8511 | 49.18 | 2 | 257.2 | 1.7 | 71.6 | 3.5 |
| 4 1 −7 | 1.8359 | 49.62 | 2 | 290.7 | 2.1 | 70.4 | 3.3 |
| −5 6 1 | 1.8192 | 50.10 | 2 | 253.3 | 1.6 | 74.6 | 3.7 |
| 0 6 0 | 1.7933 | 50.88 | 2 | 238.8 | 1.4 | 77.7 | 3.9 |
| 1 3 4 | 1.7876 | 51.05 | 2 | 480.6 | 5.5 | 119.3 | 9.1 |
| 4 −6 4 | 1.7807 | 51.26 | 2 | 245.9 | 1.4 | 73.5 | 3.4 |
| −3 3 6 | 1.7786 | 51.33 | 2 | 342.2 | 2.7 | 94.2 | 5.6 |
| 3 −3 6 | 1.7621 | 51.84 | 2 | 496.2 | 5.6 | 126.6 | 10.0 |
| 5 0 2 | 1.7602 | 51.90 | 2 | 506.1 | 5.8 | 129.1 | 10.4 |
| 0 6 −6 | 1.7443 | 52.41 | 2 | 342.8 | 2.6 | 106.4 | 6.9 |
| 1 3 −8 | 1.7288 | 52.92 | 2 | 453.2 | 4.5 | 126.5 | 9.6 |
| −7 3 2 | 1.7262 | 53.00 | 2 | 237.3 | 1.2 | 73.4 | 3.2 |
| 5 0 −7 | 1.7213 | 53.17 | 2 | 436.2 | 4.1 | 104.5 | 6.5 |
| 6 0 0 | 1.7180 | 53.28 | 2 | 276.8 | 1.6 | 80.8 | 3.9 |
| 5 −3 4 | 1.7148 | 53.39 | 2 | 312.5 | 2.1 | 82.0 | 4.0 |
| 6 −6 0 | 1.7078 | 53.62 | 2 | 652.2 | 9.0 | 177.5 | 18.6 |
| 5 3 −4 | 1.6913 | 54.19 | 2 | 379.0 | 3.0 | 112.4 | 7.3 |
| 4 0 4 | 1.6837 | 54.45 | 2 | 726.9 | 10.8 | 197.5 | 22.5 |
| −3 6 3 | 1.6832 | 54.47 | 2 | 448.1 | 4.1 | 107.0 | 6.6 |
| −1 6 2 | 1.6791 | 54.62 | 2 | 469.1 | 4.5 | 116.9 | 7.8 |
| 2 6 −4 | 1.6630 | 55.19 | 2 | 739.4 | 10.8 | 204.8 | 23.6 |
| 4 0 −8 | 1.6473 | 55.76 | 2 | 503.7 | 4.9 | 133.7 | 9.9 |
| 2 −6 7 | 1.5841 | 58.19 | 2 | 302.5 | 1.6 | 80.4 | 3.3 |
| 4 −6 6 | 1.5387 | 60.08 | 2 | 349.1 | 2.0 | 99.4 | 4.9 |
| −2 6 4 | 1.4998 | 61.81 | 2 | 621.3 | 5.9 | 178.8 | 15.1 |
| −8 2 2 | 1.4876 | 62.37 | 2 | 311.2 | 1.5 | 90.0 | 3.8 |
| 7 −6 2 | 1.4836 | 62.56 | 2 | 318.6 | 1.5 | 90.4 | 3.8 |
| 3 6 −6 | 1.4809 | 62.69 | 2 | 356.4 | 1.9 | 102.2 | 4.8 |
| 2 −6 8 | 1.4553 | 63.91 | 2 | 637.3 | 5.8 | 192.7 | 16.7 |
| 8 0 −4 | 1.4016 | 66.68 | 2 | 650.0 | 5.5 | 197.2 | 16.5 |
| 3 6 0 | 1.3496 | 69.61 | 2 | 424.8 | 2.1 | 128.1 | 6.6 |
| 3 −9 0 | 1.3433 | 69.98 | 2 | 363.8 | 1.6 | 119.7 | 5.7 |

### Limits

As a test, six supercells were drawn from the harmonic phonons' own distribution of displacements, with zero-point motion. This is the rms force that the harmonic constants miss in them, as a share of the whole, at the first of 100, 300 and 600 K where it passes 40%. A large share need not shift an element's mean frequency much.

| T (K) | All atoms of S15 | Na | Ca | Cu | Br | Pd | Hg |
| --- | --- | --- | --- | --- | --- | --- | --- |
| 100 | 26% | 28% | 23% | 41% | 25% | 13% | 24% |
| 300 | 81% | 45% | 31% | 96% | 76% | 25% | 41% |

Texture, absorption, anomalous scattering and diffuse scattering are left out. The peaks' angles have no error bar, since the learned potential's relaxed structure is too far from DFT's for their lines to be compared. Neutrons are strongly absorbed by natural Hg, and that absorption is left out. For these phonons DFT's structure of S15 was relaxed afresh in the learned potential, which changed it by 1.5% in volume and up to 0.76 Å in an atom's place. Only the thermal motion and expansion come from the result, which can differ from the search's structure too. In S15 81% of the rms force at 300 K isn't harmonic, so its values at that temperature and above are rough. For Cu in S15 41% of the rms force isn't harmonic at 100 K, so that element's motion is rough from there. No separate long-range electric term is added to the phonons, so the splitting of longitudinal from transverse optical modes is missing at Γ and rough near it.

## Local structure and the atoms' vibrations of polymorph S15

The phonons here are calculated in the learned interatomic potential that was used for the structure search.

Total scattering and X-ray absorption fine structure see distances between atoms, blurred by vibration. Neighbours tend to move together, so the blur is less than their separate motions would give. For two atoms joined by the unit vector d, the mean square relative displacement is σ² = d·U₁·d + d·U₂·d − 2⟨(d·u₁)(d·u₂)⟩, where U is an atom's own mean square displacement and the last term is summed over all the phonons with their phases.

### Polymorph S15

The phonons are the learned potential's, from a supercell of 252 atoms and a mesh of 6×6×6 wave vectors. Distances are those of its static structure, with no thermal expansion.

#### Near contacts

Each row is a set of contacts that symmetry makes equal, in the first shell of its two elements. Two elements are listed if their shortest distance is within 1.25 times the larger of their nearest-neighbour distances. A shell ends at the widest gap in their distances that begins within 1.35 times the shortest. σ² is in Å². The last column is the share of the two atoms' separate motion at 300 K that their moving together removes.

| Pair | Length (Å) | In the primitive cell | σ² at 20 K | σ² at 100 K | σ² at 200 K | σ² at 300 K | σ² at 450 K | σ² at 600 K | Correlation |
| --- | --- | --- | --- | --- | --- | --- | --- | --- | --- |
| Na–Cu | 3.159 | 1 | 0.0087 | 0.0155 | 0.0276 | 0.0405 | 0.0601 | 0.0798 | 63% |
| Na–Br | 2.806 | 1 | 0.0053 | 0.0066 | 0.0103 | 0.0146 | 0.0213 | 0.0281 | 75% |
| Na–Br | 2.843 | 1 | 0.0057 | 0.0073 | 0.0117 | 0.0166 | 0.0243 | 0.0321 | 73% |
| Na–Br | 2.845 | 1 | 0.0055 | 0.0073 | 0.0115 | 0.0164 | 0.0240 | 0.0317 | 72% |
| Na–Br | 2.847 | 1 | 0.0057 | 0.0077 | 0.0125 | 0.0178 | 0.0260 | 0.0344 | 72% |
| Na–Br | 2.848 | 1 | 0.0055 | 0.0072 | 0.0115 | 0.0163 | 0.0238 | 0.0315 | 71% |
| Na–Br | 2.855 | 1 | 0.0057 | 0.0076 | 0.0121 | 0.0173 | 0.0253 | 0.0334 | 78% |
| Na–Br | 2.861 | 1 | 0.0062 | 0.0083 | 0.0135 | 0.0193 | 0.0284 | 0.0375 | 71% |
| Na–Br | 2.864 | 1 | 0.0060 | 0.0080 | 0.0130 | 0.0185 | 0.0272 | 0.0360 | 71% |
| Na–Br | 2.866 | 1 | 0.0061 | 0.0081 | 0.0131 | 0.0188 | 0.0275 | 0.0364 | 74% |
| Na–Br | 2.869 | 1 | 0.0061 | 0.0083 | 0.0135 | 0.0194 | 0.0285 | 0.0377 | 75% |
| Na–Br | 2.870 | 1 | 0.0060 | 0.0083 | 0.0136 | 0.0195 | 0.0286 | 0.0378 | 68% |
| Na–Br | 2.872 | 1 | 0.0061 | 0.0080 | 0.0129 | 0.0185 | 0.0271 | 0.0358 | 74% |
| Na–Br | 2.876 | 1 | 0.0061 | 0.0083 | 0.0135 | 0.0193 | 0.0284 | 0.0375 | 70% |
| Na–Br | 2.878 | 1 | 0.0062 | 0.0083 | 0.0135 | 0.0194 | 0.0285 | 0.0377 | 78% |
| Na–Br | 2.886 | 1 | 0.0060 | 0.0081 | 0.0131 | 0.0187 | 0.0274 | 0.0363 | 71% |
| Na–Br | 2.892 | 1 | 0.0065 | 0.0090 | 0.0150 | 0.0216 | 0.0317 | 0.0420 | 63% |
| Na–Br | 2.899 | 1 | 0.0062 | 0.0086 | 0.0142 | 0.0204 | 0.0299 | 0.0396 | 73% |
| Na–Br | 2.901 | 1 | 0.0065 | 0.0090 | 0.0150 | 0.0215 | 0.0317 | 0.0419 | 66% |
| Na–Br | 2.908 | 1 | 0.0067 | 0.0092 | 0.0153 | 0.0220 | 0.0324 | 0.0428 | 75% |
| Na–Br | 2.911 | 1 | 0.0060 | 0.0087 | 0.0144 | 0.0207 | 0.0304 | 0.0402 | 63% |
| Na–Br | 2.912 | 1 | 0.0065 | 0.0092 | 0.0152 | 0.0220 | 0.0323 | 0.0428 | 70% |
| Na–Br | 2.912 | 1 | 0.0066 | 0.0092 | 0.0154 | 0.0222 | 0.0327 | 0.0433 | 71% |
| Na–Br | 2.919 | 1 | 0.0064 | 0.0095 | 0.0160 | 0.0230 | 0.0339 | 0.0449 | 65% |
| Na–Br | 2.927 | 1 | 0.0066 | 0.0097 | 0.0164 | 0.0237 | 0.0350 | 0.0464 | 68% |
| Na–Br | 2.936 | 1 | 0.0065 | 0.0102 | 0.0174 | 0.0251 | 0.0371 | 0.0492 | 65% |
| Na–Br | 2.941 | 1 | 0.0069 | 0.0098 | 0.0166 | 0.0239 | 0.0353 | 0.0467 | 64% |
| Na–Br | 2.942 | 1 | 0.0066 | 0.0093 | 0.0155 | 0.0223 | 0.0329 | 0.0435 | 64% |
| Na–Br | 2.946 | 1 | 0.0070 | 0.0105 | 0.0180 | 0.0260 | 0.0384 | 0.0509 | 57% |
| Na–Br | 2.952 | 1 | 0.0077 | 0.0116 | 0.0200 | 0.0291 | 0.0431 | 0.0572 | 70% |
| Na–Br | 2.960 | 1 | 0.0073 | 0.0110 | 0.0188 | 0.0273 | 0.0403 | 0.0534 | 63% |
| Na–Br | 2.961 | 1 | 0.0073 | 0.0109 | 0.0187 | 0.0272 | 0.0401 | 0.0532 | 63% |
| Na–Br | 2.961 | 1 | 0.0068 | 0.0103 | 0.0175 | 0.0254 | 0.0374 | 0.0496 | 65% |
| Na–Br | 2.968 | 1 | 0.0068 | 0.0104 | 0.0177 | 0.0256 | 0.0378 | 0.0502 | 60% |
| Na–Br | 2.969 | 1 | 0.0069 | 0.0104 | 0.0178 | 0.0257 | 0.0379 | 0.0503 | 56% |
| Na–Br | 2.971 | 1 | 0.0068 | 0.0108 | 0.0185 | 0.0268 | 0.0397 | 0.0526 | 63% |
| Na–Br | 2.972 | 1 | 0.0074 | 0.0121 | 0.0211 | 0.0308 | 0.0455 | 0.0604 | 55% |
| Na–Br | 2.978 | 1 | 0.0074 | 0.0116 | 0.0201 | 0.0293 | 0.0433 | 0.0574 | 56% |
| Na–Br | 2.982 | 1 | 0.0070 | 0.0106 | 0.0181 | 0.0263 | 0.0388 | 0.0515 | 56% |
| Na–Br | 2.987 | 1 | 0.0080 | 0.0122 | 0.0213 | 0.0310 | 0.0459 | 0.0609 | 60% |
| Na–Br | 2.989 | 1 | 0.0075 | 0.0120 | 0.0209 | 0.0305 | 0.0451 | 0.0599 | 64% |
| Na–Br | 2.995 | 1 | 0.0079 | 0.0127 | 0.0222 | 0.0324 | 0.0480 | 0.0638 | 59% |
| Na–Br | 3.003 | 1 | 0.0077 | 0.0124 | 0.0217 | 0.0316 | 0.0468 | 0.0621 | 57% |
| Na–Br | 3.004 | 1 | 0.0079 | 0.0123 | 0.0214 | 0.0312 | 0.0462 | 0.0613 | 59% |
| Na–Br | 3.007 | 1 | 0.0075 | 0.0123 | 0.0214 | 0.0312 | 0.0462 | 0.0613 | 57% |
| Na–Br | 3.013 | 1 | 0.0078 | 0.0132 | 0.0232 | 0.0339 | 0.0502 | 0.0666 | 53% |
| Na–Br | 3.018 | 1 | 0.0079 | 0.0135 | 0.0238 | 0.0348 | 0.0516 | 0.0684 | 52% |
| Na–Br | 3.025 | 1 | 0.0074 | 0.0121 | 0.0211 | 0.0308 | 0.0455 | 0.0604 | 50% |
| Na–Br | 3.044 | 1 | 0.0081 | 0.0138 | 0.0245 | 0.0358 | 0.0530 | 0.0704 | 47% |
| Na–Br | 3.049 | 1 | 0.0088 | 0.0155 | 0.0278 | 0.0407 | 0.0604 | 0.0803 | 40% |
| Na–Br | 3.054 | 1 | 0.0082 | 0.0137 | 0.0242 | 0.0354 | 0.0525 | 0.0697 | 51% |
| Na–Br | 3.127 | 1 | 0.0093 | 0.0179 | 0.0326 | 0.0479 | 0.0713 | 0.0948 | 38% |
| Na–Br | 3.166 | 1 | 0.0099 | 0.0210 | 0.0389 | 0.0574 | 0.0856 | 0.1138 | 21% |
| Na–Br | 3.186 | 1 | 0.0107 | 0.0217 | 0.0403 | 0.0595 | 0.0886 | 0.1178 | 25% |
| Na–Br | 3.244 | 1 | 0.0122 | 0.0289 | 0.0546 | 0.0810 | 0.1209 | 0.1609 | 16% |
| Ca–Br | 2.829 | 1 | 0.0032 | 0.0039 | 0.0058 | 0.0081 | 0.0118 | 0.0155 | 84% |
| Ca–Br | 2.855 | 1 | 0.0034 | 0.0043 | 0.0066 | 0.0092 | 0.0135 | 0.0178 | 79% |
| Ca–Br | 2.880 | 1 | 0.0035 | 0.0044 | 0.0069 | 0.0098 | 0.0143 | 0.0189 | 82% |
| Ca–Br | 2.884 | 1 | 0.0035 | 0.0044 | 0.0069 | 0.0098 | 0.0143 | 0.0188 | 78% |
| Ca–Br | 2.898 | 1 | 0.0037 | 0.0047 | 0.0074 | 0.0105 | 0.0153 | 0.0202 | 79% |
| Ca–Br | 2.963 | 1 | 0.0040 | 0.0055 | 0.0090 | 0.0129 | 0.0190 | 0.0251 | 75% |
| Cu–Cu | 2.833 | 1 | 0.0116 | 0.0362 | 0.0705 | 0.1052 | 0.1575 | 0.2098 | 39% |
| Cu–Cu | 3.049 | 1 | 0.0179 | 0.0683 | 0.1348 | 0.2016 | 0.3021 | 0.4026 | −16% |
| Cu–Cu | 3.127 | 1 | 0.0242 | 0.0985 | 0.1952 | 0.2923 | 0.4381 | 0.5840 | −23% |
| Cu–Cu | 3.450 | 1 | 0.0103 | 0.0314 | 0.0610 | 0.0909 | 0.1360 | 0.1812 | 15% |
| Cu–Br | 2.358 | 1 | 0.0025 | 0.0033 | 0.0052 | 0.0073 | 0.0106 | 0.0141 | 88% |
| Cu–Br | 2.359 | 1 | 0.0025 | 0.0030 | 0.0045 | 0.0063 | 0.0092 | 0.0121 | 91% |
| Cu–Br | 2.359 | 1 | 0.0025 | 0.0030 | 0.0046 | 0.0064 | 0.0093 | 0.0123 | 91% |
| Cu–Br | 2.361 | 1 | 0.0025 | 0.0030 | 0.0045 | 0.0063 | 0.0091 | 0.0119 | 91% |
| Cu–Br | 2.368 | 1 | 0.0026 | 0.0032 | 0.0050 | 0.0071 | 0.0103 | 0.0136 | 88% |
| Cu–Br | 2.369 | 1 | 0.0027 | 0.0037 | 0.0059 | 0.0084 | 0.0123 | 0.0162 | 92% |
| Cu–Br | 2.375 | 1 | 0.0026 | 0.0033 | 0.0051 | 0.0072 | 0.0104 | 0.0138 | 93% |
| Cu–Br | 2.380 | 1 | 0.0027 | 0.0036 | 0.0057 | 0.0080 | 0.0117 | 0.0155 | 94% |
| Cu–Br | 2.391 | 1 | 0.0029 | 0.0042 | 0.0069 | 0.0099 | 0.0145 | 0.0191 | 89% |
| Cu–Br | 2.402 | 1 | 0.0028 | 0.0036 | 0.0056 | 0.0080 | 0.0117 | 0.0154 | 88% |
| Cu–Br | 2.407 | 1 | 0.0030 | 0.0044 | 0.0072 | 0.0104 | 0.0153 | 0.0202 | 92% |
| Cu–Br | 2.407 | 1 | 0.0029 | 0.0039 | 0.0062 | 0.0088 | 0.0129 | 0.0171 | 88% |
| Cu–Br | 2.412 | 1 | 0.0030 | 0.0042 | 0.0068 | 0.0098 | 0.0144 | 0.0190 | 86% |
| Cu–Br | 2.412 | 1 | 0.0029 | 0.0038 | 0.0061 | 0.0086 | 0.0126 | 0.0167 | 88% |
| Cu–Br | 2.421 | 1 | 0.0029 | 0.0037 | 0.0060 | 0.0085 | 0.0124 | 0.0164 | 85% |
| Cu–Br | 2.421 | 1 | 0.0031 | 0.0042 | 0.0069 | 0.0098 | 0.0145 | 0.0191 | 86% |
| Cu–Br | 2.430 | 1 | 0.0031 | 0.0044 | 0.0072 | 0.0104 | 0.0152 | 0.0202 | 85% |
| Cu–Br | 2.443 | 1 | 0.0032 | 0.0047 | 0.0078 | 0.0112 | 0.0166 | 0.0219 | 81% |
| Cu–Br | 2.444 | 1 | 0.0034 | 0.0052 | 0.0088 | 0.0127 | 0.0187 | 0.0248 | 85% |
| Cu–Br | 2.450 | 1 | 0.0035 | 0.0054 | 0.0092 | 0.0133 | 0.0197 | 0.0261 | 90% |
| Cu–Br | 2.451 | 1 | 0.0034 | 0.0050 | 0.0084 | 0.0121 | 0.0179 | 0.0237 | 81% |
| Cu–Br | 2.455 | 1 | 0.0034 | 0.0051 | 0.0086 | 0.0124 | 0.0183 | 0.0243 | 83% |
| Cu–Br | 2.470 | 1 | 0.0037 | 0.0061 | 0.0107 | 0.0155 | 0.0230 | 0.0305 | 80% |
| Cu–Br | 2.474 | 1 | 0.0035 | 0.0053 | 0.0090 | 0.0130 | 0.0193 | 0.0255 | 80% |
| Cu–Br | 2.477 | 1 | 0.0042 | 0.0079 | 0.0141 | 0.0207 | 0.0308 | 0.0409 | 86% |
| Cu–Br | 2.483 | 1 | 0.0037 | 0.0059 | 0.0102 | 0.0148 | 0.0219 | 0.0290 | 81% |
| Cu–Br | 2.528 | 1 | 0.0046 | 0.0083 | 0.0150 | 0.0221 | 0.0328 | 0.0435 | 72% |
| Cu–Br | 2.529 | 1 | 0.0044 | 0.0073 | 0.0131 | 0.0191 | 0.0284 | 0.0377 | 75% |
| Cu–Br | 2.532 | 1 | 0.0045 | 0.0082 | 0.0148 | 0.0217 | 0.0323 | 0.0429 | 71% |
| Cu–Br | 2.575 | 1 | 0.0051 | 0.0099 | 0.0182 | 0.0268 | 0.0398 | 0.0530 | 67% |
| Cu–Br | 2.668 | 1 | 0.0077 | 0.0207 | 0.0398 | 0.0592 | 0.0884 | 0.1178 | 49% |
| Cu–Br | 2.671 | 1 | 0.0080 | 0.0209 | 0.0401 | 0.0597 | 0.0892 | 0.1188 | 47% |
| Cu–Br | 2.976 | 1 | 0.0227 | 0.0904 | 0.1791 | 0.2681 | 0.4019 | 0.5357 | −4% |
| Cu–Pd | 2.849 | 1 | 0.0040 | 0.0075 | 0.0136 | 0.0200 | 0.0297 | 0.0395 | 64% |
| Cu–Pd | 3.220 | 1 | 0.0099 | 0.0335 | 0.0655 | 0.0979 | 0.1465 | 0.1953 | 12% |
| Cu–Pd | 3.274 | 1 | 0.0068 | 0.0194 | 0.0374 | 0.0556 | 0.0832 | 0.1107 | 31% |
| Pd–Br | 2.433 | 1 | 0.0016 | 0.0018 | 0.0025 | 0.0034 | 0.0048 | 0.0063 | 93% |
| Pd–Br | 2.446 | 1 | 0.0017 | 0.0019 | 0.0026 | 0.0036 | 0.0051 | 0.0067 | 93% |
| Pd–Br | 2.446 | 1 | 0.0016 | 0.0018 | 0.0026 | 0.0035 | 0.0050 | 0.0066 | 91% |
| Pd–Br | 2.454 | 1 | 0.0017 | 0.0019 | 0.0027 | 0.0037 | 0.0053 | 0.0070 | 91% |
| Pd–Br | 2.455 | 1 | 0.0017 | 0.0019 | 0.0027 | 0.0037 | 0.0053 | 0.0070 | 91% |
| Pd–Br | 2.458 | 1 | 0.0017 | 0.0020 | 0.0028 | 0.0039 | 0.0056 | 0.0073 | 93% |
| Pd–Br | 2.461 | 1 | 0.0017 | 0.0020 | 0.0029 | 0.0040 | 0.0058 | 0.0077 | 90% |
| Pd–Br | 2.476 | 1 | 0.0018 | 0.0021 | 0.0030 | 0.0042 | 0.0060 | 0.0079 | 91% |
| Hg–Br | 2.416 | 1 | 0.0012 | 0.0013 | 0.0018 | 0.0024 | 0.0034 | 0.0045 | 95% |
| Hg–Br | 2.416 | 1 | 0.0012 | 0.0013 | 0.0018 | 0.0024 | 0.0034 | 0.0045 | 95% |
| Hg–Br | 2.442 | 1 | 0.0013 | 0.0015 | 0.0021 | 0.0029 | 0.0041 | 0.0054 | 96% |
| Hg–Br | 2.449 | 1 | 0.0013 | 0.0015 | 0.0022 | 0.0030 | 0.0043 | 0.0057 | 95% |
| Hg–Br | 2.518 | 1 | 0.0016 | 0.0022 | 0.0035 | 0.0049 | 0.0072 | 0.0095 | 92% |
| Hg–Br | 2.547 | 1 | 0.0017 | 0.0022 | 0.0034 | 0.0048 | 0.0070 | 0.0093 | 93% |
| Hg–Br | 2.548 | 1 | 0.0017 | 0.0021 | 0.0033 | 0.0047 | 0.0069 | 0.0091 | 90% |
| Hg–Br | 2.558 | 1 | 0.0018 | 0.0023 | 0.0037 | 0.0053 | 0.0078 | 0.0103 | 89% |
| Hg–Br | 2.563 | 1 | 0.0018 | 0.0024 | 0.0038 | 0.0054 | 0.0079 | 0.0104 | 89% |
| Hg–Br | 2.596 | 1 | 0.0019 | 0.0027 | 0.0045 | 0.0064 | 0.0094 | 0.0125 | 89% |
| Hg–Br | 2.597 | 1 | 0.0019 | 0.0029 | 0.0048 | 0.0069 | 0.0102 | 0.0135 | 91% |
| Hg–Br | 2.598 | 1 | 0.0020 | 0.0029 | 0.0048 | 0.0069 | 0.0102 | 0.0135 | 90% |
| Hg–Br | 2.649 | 1 | 0.0022 | 0.0035 | 0.0061 | 0.0089 | 0.0131 | 0.0174 | 88% |
| Hg–Br | 2.663 | 1 | 0.0024 | 0.0044 | 0.0078 | 0.0114 | 0.0169 | 0.0224 | 87% |
| Hg–Br | 2.665 | 1 | 0.0024 | 0.0042 | 0.0074 | 0.0108 | 0.0159 | 0.0212 | 86% |
| Hg–Br | 2.690 | 1 | 0.0024 | 0.0041 | 0.0073 | 0.0106 | 0.0157 | 0.0209 | 86% |
| Hg–Br | 2.710 | 1 | 0.0024 | 0.0038 | 0.0067 | 0.0097 | 0.0144 | 0.0191 | 85% |
| Hg–Br | 2.759 | 1 | 0.0030 | 0.0057 | 0.0105 | 0.0154 | 0.0230 | 0.0305 | 80% |
| Hg–Br | 2.805 | 1 | 0.0036 | 0.0081 | 0.0153 | 0.0226 | 0.0337 | 0.0449 | 75% |
| Hg–Br | 2.837 | 1 | 0.0035 | 0.0074 | 0.0138 | 0.0205 | 0.0305 | 0.0406 | 76% |
| Hg–Br | 2.955 | 1 | 0.0039 | 0.0088 | 0.0165 | 0.0245 | 0.0365 | 0.0486 | 71% |
| Hg–Br | 3.071 | 1 | 0.0045 | 0.0110 | 0.0209 | 0.0311 | 0.0464 | 0.0618 | 61% |

Where a shell is narrow, a measurement sees its thermal σ² and the static variance of its lengths added together. By kind, and split at any gap of over 0.2 Å, these are:

| Pair | Contacts in the primitive cell | Mean length (Å) | Static variance (Å²) | Thermal σ² at 20 K (Å²) | At 300 K | Range of lengths (Å) | Range of σ² at 300 K |
| --- | --- | --- | --- | --- | --- | --- | --- |
| Na–Cu | 1 | 3.159 | 0.0000 | 0.0087 | 0.0405 | 3.159 to 3.159 | 0.0405 to 0.0405 |
| Na–Br | 54 | 2.952 | 0.0079 | 0.0071 | 0.0275 | 2.806 to 3.244 | 0.0146 to 0.0810 |
| Ca–Br | 6 | 2.885 | 0.0017 | 0.0035 | 0.0101 | 2.829 to 2.963 | 0.0081 to 0.0129 |
| Cu–Cu from 2.83 Å | 1 | 2.833 | 0.0000 | 0.0116 | 0.1052 | 2.833 to 2.833 | 0.1052 to 0.1052 |
| Cu–Cu from 3.05 Å | 2 | 3.088 | 0.0015 | 0.0211 | 0.2470 | 3.049 to 3.127 | 0.2016 to 0.2923 |
| Cu–Cu from 3.45 Å | 1 | 3.450 | 0.0000 | 0.0103 | 0.0909 | 3.450 to 3.450 | 0.0909 to 0.0909 |
| Cu–Br from 2.36 Å | 32 | 2.446 | 0.0064 | 0.0035 | 0.0149 | 2.358 to 2.671 | 0.0063 to 0.0597 |
| Cu–Br from 2.98 Å | 1 | 2.976 | 0.0000 | 0.0227 | 0.2681 | 2.976 to 2.976 | 0.2681 to 0.2681 |
| Cu–Pd from 2.85 Å | 1 | 2.849 | 0.0000 | 0.0040 | 0.0200 | 2.849 to 2.849 | 0.0200 to 0.0200 |
| Cu–Pd from 3.22 Å | 2 | 3.247 | 0.0007 | 0.0083 | 0.0768 | 3.220 to 3.274 | 0.0556 to 0.0979 |
| Pd–Br | 8 | 2.454 | 0.0001 | 0.0017 | 0.0037 | 2.433 to 2.476 | 0.0034 to 0.0042 |
| Hg–Br | 22 | 2.639 | 0.0273 | 0.0023 | 0.0101 | 2.416 to 3.071 | 0.0024 to 0.0311 |

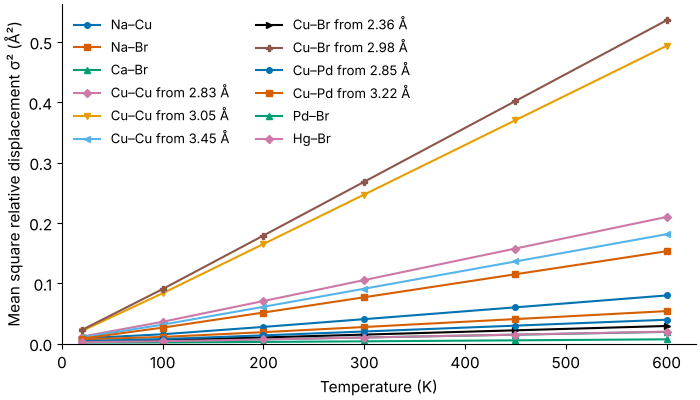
The mean σ² of each kind of near contact in S15. A stiff bond has a small value that rises slowly.

#### Pair distribution

Every pair within 13.5 Å adds a Gaussian of variance σ² at its distance. With ρᵢⱼ(r) the pairs of two elements per Å and per atom, each counted from both of its atoms, ρ the atoms per Å³ and w an element's weight, G(r) = Σ wᵢ·wⱼ·ρᵢⱼ(r)/(⟨w⟩²·r) − 4πr·ρ. Here ρ = 1/27.669. For X-rays w is taken as the atomic number, and for neutrons it is the natural element's scattering length in pymatgen's table. At 300 K, in 1/Å²:

| r (Å) | X-rays | neutrons |
| --- | --- | --- |
| 1.20 | −0.54 | −0.54 |
| 1.30 | −0.59 | −0.59 |
| 1.40 | −0.64 | −0.64 |
| 1.50 | −0.68 | −0.68 |
| 1.60 | −0.73 | −0.73 |
| 1.70 | −0.77 | −0.77 |
| 1.80 | −0.82 | −0.81 |
| 1.90 | −0.86 | −0.86 |
| 2.00 | −0.90 | −0.90 |
| 2.10 | −0.93 | −0.93 |
| 2.20 | −0.84 | −0.79 |
| 2.30 | −0.22 | −0.02 |
| 2.40 | 1.64 | 1.58 |
| 2.50 | 1.71 | 1.44 |
| 2.60 | 0.82 | 0.63 |
| 2.70 | 0.14 | 0.10 |
| 2.80 | −0.13 | 0.01 |
| 2.90 | −0.28 | −0.04 |
| 3.00 | −0.50 | −0.30 |
| 3.10 | −0.69 | −0.58 |
| 3.20 | −0.77 | −0.74 |
| 3.30 | −0.71 | −0.73 |
| 3.40 | −0.55 | −0.59 |
| 3.50 | −0.45 | −0.48 |
| 3.60 | −0.38 | −0.39 |
| 3.70 | −0.15 | −0.15 |
| 3.80 | 0.31 | 0.32 |
| 3.90 | 0.87 | 0.87 |
| 4.00 | 1.34 | 1.32 |
| 4.10 | 1.52 | 1.49 |
| 4.20 | 1.35 | 1.33 |
| 4.30 | 0.94 | 0.95 |
| 4.40 | 0.48 | 0.52 |
| 4.50 | 0.10 | 0.18 |
| 4.60 | −0.13 | −0.04 |
| 4.70 | −0.22 | −0.14 |
| 4.80 | −0.17 | −0.11 |
| 4.90 | −0.15 | −0.11 |
| 5.00 | −0.34 | −0.30 |
| 5.10 | −0.53 | −0.49 |
| 5.20 | −0.67 | −0.64 |
| 5.30 | −0.79 | −0.76 |
| 5.40 | −0.88 | −0.84 |
| 5.50 | −0.91 | −0.87 |
| 5.60 | −0.85 | −0.81 |
| 5.70 | −0.71 | −0.67 |
| 5.80 | −0.54 | −0.50 |
| 5.90 | −0.35 | −0.31 |
| 6.00 | −0.14 | −0.11 |
| 6.10 | 0.06 | 0.09 |
| 6.20 | 0.25 | 0.26 |
| 6.30 | 0.38 | 0.40 |
| 6.40 | 0.47 | 0.50 |
| 6.50 | 0.51 | 0.55 |
| 6.60 | 0.53 | 0.57 |
| 6.70 | 0.53 | 0.55 |
| 6.80 | 0.51 | 0.51 |
| 6.90 | 0.48 | 0.45 |
| 7.00 | 0.42 | 0.37 |
| 7.10 | 0.32 | 0.25 |
| 7.20 | 0.18 | 0.11 |
| 7.30 | 0.00 | −0.07 |
| 7.40 | −0.18 | −0.24 |
| 7.50 | −0.33 | −0.38 |
| 7.60 | −0.43 | −0.48 |
| 7.70 | −0.46 | −0.53 |
| 7.80 | −0.44 | −0.51 |
| 7.90 | −0.37 | −0.43 |
| 8.00 | −0.25 | −0.29 |

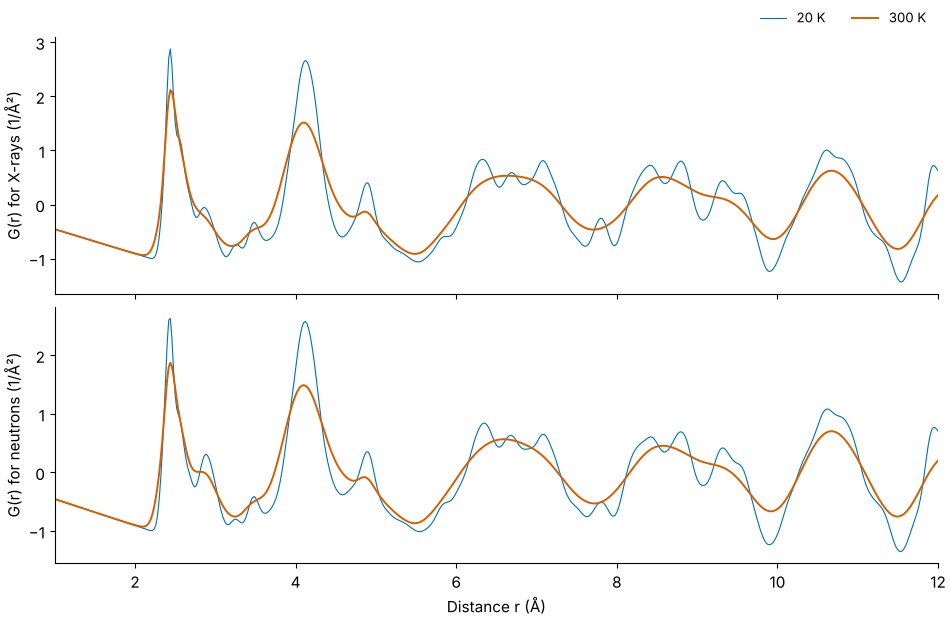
The reduced pair distribution function of S15 at 20 and 300 K, weighted for X-rays and for neutrons. The peaks' widths come from harmonic vibration alone, with no instrument's blur.

#### Kinetic energies and isotopes

An atom's kinetic energy K is half of its share of every mode's energy, and its mean force constant is its mass times its mean square angular frequency. K exceeds the classical 3kT/2 by an amount that, when hot, goes as the force constant over the mass, so among one element's sites the stiffest draws the heavy isotopes most. Modes too soft to count elsewhere are given their classical energy here. For a nominal isotope one unit heavier than the element's mean mass m, whether or not it has one, ln β = (K/kT − 3/2)/(m + 1), to first order in the mass. For the first site below at 300 K that is (40.373/25.852 − 1.5)/(22.99 + 1) = 2.57×10⁻³. Between two phases at equilibrium the difference of their 1000 ln β is the vibrational part of the fractionation, per thousand. In the heaviest elements the nucleus's size matters more.

| Element | Atoms | Nearest neighbour (Å) | K at 20 K (meV) | K at 300 K | K at 600 K | Force constant (N/m) | 1000 ln β at 300 K | At 600 K |
| --- | --- | --- | --- | --- | --- | --- | --- | --- |
| Na | 1 | 2.866 | 13.158 | 40.373 | 78.360 | 29 | 2.57 | 0.65 |
| Na | 1 | 2.843 | 13.344 | 40.410 | 78.378 | 30 | 2.63 | 0.66 |
| Na | 1 | 2.848 | 13.858 | 40.563 | 78.456 | 33 | 2.88 | 0.73 |
| Na | 1 | 2.869 | 12.955 | 40.341 | 78.343 | 29 | 2.52 | 0.63 |
| Na | 1 | 2.806 | 13.315 | 40.431 | 78.389 | 30 | 2.66 | 0.67 |
| Na | 1 | 2.901 | 12.640 | 40.245 | 78.295 | 27 | 2.37 | 0.60 |
| Na | 1 | 2.845 | 13.181 | 40.387 | 78.367 | 30 | 2.59 | 0.65 |
| Na | 1 | 2.847 | 14.357 | 40.650 | 78.500 | 35 | 3.02 | 0.76 |
| Na | 1 | 2.855 | 13.960 | 40.568 | 78.458 | 33 | 2.89 | 0.73 |
| Ca | 1 | 2.829 | 16.934 | 41.468 | 78.918 | 87 | 2.53 | 0.64 |
| Cu | 1 | 2.361 | 9.055 | 39.834 | 78.090 | 54 | 0.63 | 0.16 |
| Cu | 1 | 2.375 | 9.266 | 39.781 | 78.061 | 51 | 0.60 | 0.15 |
| Cu | 1 | 2.402 | 9.262 | 39.699 | 78.019 | 47 | 0.55 | 0.14 |
| Cu | 1 | 2.359 | 9.763 | 39.965 | 78.156 | 61 | 0.71 | 0.18 |
| Cu | 1 | 2.358 | 9.133 | 39.843 | 78.094 | 54 | 0.64 | 0.16 |
| Cu | 1 | 2.359 | 9.279 | 39.857 | 78.101 | 55 | 0.65 | 0.16 |
| Cu | 1 | 2.421 | 8.785 | 39.612 | 77.976 | 42 | 0.50 | 0.13 |
| Cu | 1 | 2.412 | 8.291 | 39.595 | 77.968 | 42 | 0.49 | 0.12 |
| Cu | 1 | 2.407 | 9.085 | 39.681 | 78.011 | 46 | 0.54 | 0.14 |
| Br | 1 | 2.575 | 9.746 | 39.747 | 78.043 | 62 | 0.46 | 0.12 |
| Br | 1 | 2.454 | 10.154 | 39.875 | 78.109 | 70 | 0.52 | 0.13 |
| Br | 1 | 2.476 | 11.011 | 40.029 | 78.186 | 80 | 0.60 | 0.15 |
| Br | 1 | 2.455 | 9.710 | 39.843 | 78.093 | 68 | 0.51 | 0.13 |
| Br | 1 | 2.412 | 9.894 | 39.820 | 78.081 | 67 | 0.50 | 0.13 |
| Br | 1 | 2.563 | 9.260 | 39.692 | 78.016 | 58 | 0.44 | 0.11 |
| Br | 1 | 2.446 | 10.521 | 39.953 | 78.149 | 75 | 0.56 | 0.14 |
| Br | 1 | 2.449 | 9.538 | 39.927 | 78.138 | 74 | 0.55 | 0.14 |
| Br | 1 | 2.518 | 9.382 | 39.774 | 78.058 | 64 | 0.48 | 0.12 |
| Br | 1 | 2.446 | 10.025 | 39.892 | 78.118 | 71 | 0.53 | 0.13 |
| Br | 1 | 2.361 | 11.562 | 40.234 | 78.291 | 93 | 0.70 | 0.18 |
| Br | 1 | 2.416 | 9.915 | 40.070 | 78.211 | 83 | 0.62 | 0.16 |
| Br | 1 | 2.450 | 11.199 | 40.098 | 78.222 | 85 | 0.63 | 0.16 |
| Br | 1 | 2.391 | 9.706 | 39.798 | 78.070 | 65 | 0.49 | 0.12 |
| Br | 1 | 2.416 | 10.023 | 40.094 | 78.223 | 85 | 0.63 | 0.16 |
| Br | 1 | 2.412 | 9.742 | 39.841 | 78.092 | 68 | 0.51 | 0.13 |
| Br | 1 | 2.444 | 11.132 | 40.086 | 78.216 | 84 | 0.63 | 0.16 |
| Br | 1 | 2.407 | 10.223 | 39.852 | 78.097 | 69 | 0.51 | 0.13 |
| Br | 1 | 2.547 | 9.050 | 39.726 | 78.034 | 61 | 0.45 | 0.11 |
| Br | 1 | 2.358 | 9.679 | 39.873 | 78.109 | 70 | 0.52 | 0.13 |
| Br | 1 | 2.402 | 10.708 | 40.015 | 78.180 | 79 | 0.59 | 0.15 |
| Br | 1 | 2.359 | 10.240 | 39.900 | 78.122 | 72 | 0.54 | 0.14 |
| Br | 1 | 2.442 | 9.371 | 39.914 | 78.131 | 73 | 0.54 | 0.14 |
| Br | 1 | 2.368 | 10.746 | 39.987 | 78.165 | 77 | 0.58 | 0.15 |
| Br | 1 | 2.359 | 9.054 | 39.667 | 78.004 | 57 | 0.43 | 0.11 |
| Br | 1 | 2.443 | 9.509 | 39.705 | 78.023 | 59 | 0.44 | 0.11 |
| Br | 1 | 2.528 | 9.628 | 39.698 | 78.018 | 59 | 0.44 | 0.11 |
| Br | 1 | 2.375 | 9.881 | 39.824 | 78.083 | 67 | 0.50 | 0.13 |
| Br | 1 | 2.369 | 9.224 | 39.695 | 78.018 | 59 | 0.44 | 0.11 |
| Br | 1 | 2.558 | 9.786 | 39.769 | 78.055 | 63 | 0.47 | 0.12 |
| Br | 1 | 2.529 | 9.348 | 39.623 | 77.981 | 54 | 0.40 | 0.10 |
| Br | 1 | 2.433 | 9.936 | 39.951 | 78.149 | 75 | 0.56 | 0.14 |
| Br | 1 | 2.855 | 7.740 | 39.397 | 77.867 | 39 | 0.30 | 0.07 |
| Br | 1 | 2.421 | 10.509 | 39.937 | 78.140 | 74 | 0.55 | 0.14 |
| Br | 1 | 2.663 | 9.476 | 39.673 | 78.006 | 57 | 0.43 | 0.11 |
| Br | 1 | 2.458 | 10.688 | 40.024 | 78.185 | 80 | 0.60 | 0.15 |
| Pd | 1 | 2.446 | 14.251 | 41.043 | 78.707 | 195 | 0.82 | 0.21 |
| Pd | 1 | 2.433 | 14.241 | 41.075 | 78.723 | 198 | 0.83 | 0.21 |
| Hg | 1 | 2.548 | 6.538 | 39.352 | 77.846 | 92 | 0.11 | 0.03 |
| Hg | 1 | 2.547 | 6.546 | 39.336 | 77.837 | 90 | 0.11 | 0.03 |
| Hg | 1 | 2.442 | 6.923 | 39.560 | 77.953 | 127 | 0.15 | 0.04 |
| Hg | 1 | 2.416 | 7.254 | 39.669 | 78.010 | 145 | 0.17 | 0.04 |
| Hg | 1 | 2.518 | 6.475 | 39.367 | 77.853 | 95 | 0.11 | 0.03 |
| Hg | 1 | 2.596 | 6.490 | 39.319 | 77.828 | 87 | 0.10 | 0.03 |

### Limits

As a test, six supercells were drawn from the harmonic phonons' own distribution of displacements, with zero-point motion. This is the rms force that the harmonic constants miss in them, as a share of the whole, at the first of 100, 300 and 600 K where it passes 40%. A large share need not shift an element's mean frequency much.

| T (K) | All atoms of S15 | Na | Ca | Cu | Br | Pd | Hg |
| --- | --- | --- | --- | --- | --- | --- | --- |
| 100 | 26% | 28% | 23% | 41% | 25% | 13% | 24% |
| 300 | 81% | 45% | 31% | 96% | 76% | 25% | 41% |

The motion is harmonic, so the peaks are symmetric. These values have no error bar of their own. For these phonons DFT's structure of S15 was relaxed afresh in the learned potential, which changed it by 1.5% in volume and up to 0.76 Å in an atom's place. The phonons are those of the result, which can differ from the search's structure too. In S15 81% of the rms force at 300 K isn't harmonic, so its values at that temperature and above are rough. For Cu in S15 41% of the rms force isn't harmonic at 100 K, so that element's motion is rough from there. No separate long-range electric term is added to the phonons, so the splitting of longitudinal from transverse optical modes is missing at Γ and rough near it. The Cu–Br shell has no clear end, as the next distance after 2.976 Å is 3.304 Å. The Hg–Br shell has no clear end, as the next distance after 3.071 Å is 3.244 Å. Neutrons are strongly absorbed by natural Hg, and that absorption is left out.

## Optical properties of Na9CaCu9Hg6Pd2Br36 in polymorph S15

It is one ordered structure, in space group P1.

#### Set-up

The cell has 63 atoms, and these vectors in Å, which fix the axes x, y and z and all fractional coordinates: a₁ = (11.9839, 0.0013, 0.0010); a₂ = (-4.4930, 11.6079, 0.0001); a₃ = (-3.6008, -5.5254, 12.3440). The ground state is that of r²SCAN+rVV10 in VASP, at 600 eV on a 3×2×2 mesh, with 580 valence electrons.

```
       N       E                     dE             d eps       ncg     rms          rms(c)
DAV:   1    -0.996249422766E+03   -0.99625E+03   -0.33505E-04  5610   0.538E-02    0.305E-02
DAV:   2    -0.996249417942E+03    0.48240E-05   -0.33934E-05  4215   0.283E-02    0.288E-02
DAV:   3    -0.996249409691E+03    0.82510E-05   -0.10459E-05  4020   0.156E-02    0.284E-02
DAV:   4    -0.996249379345E+03    0.30346E-04   -0.59463E-06  3645   0.127E-02    0.229E-02
DAV:   5    -0.996249307139E+03    0.72206E-04   -0.64662E-06  3600   0.119E-02
   1 F= -.99624931E+03 E0= -.99624931E+03  d E =-.116542E-10
```

Its density was then held while many empty bands were found on other meshes. ε₂ is the sum of the squared dipoles of all the vertical transitions at each energy, broadened by Gaussians of 0.1 eV, since tetrahedra need too much memory in so large a cell. This treats electrons and holes as independent, so it has no excitons, no local fields and no transitions that need a phonon. These are the optical run's main settings.

```
ENCUT = 600
NBANDS = 757
ISMEAR = 0
SIGMA = 0.1
METAGGA = R2SCAN
LUSE_VDW = True
BPARAM = 11.95
CPARAM = 0.0093
ICHARG = 11
LOPTICS = True
OMEGAMAX = 120
NEDOS = 12001
CSHIFT = 1e-06
```

#### Convergence

On the 2×1×1 mesh VASP's real part begins with the static tensor:

```
  frequency dependent      REAL DIELECTRIC FUNCTION (independent particle, no local field effects) density-density
     E(ev)        X           Y           Z
    0.000000    5.836612    5.557178    5.676011
```

On the 3×2×2 mesh VASP's real part begins with the static tensor:

```
  frequency dependent      REAL DIELECTRIC FUNCTION (independent particle, no local field effects) density-density
     E(ev)        X           Y           Z
    0.000000    5.747163    5.018473    5.607691
```

| Mesh | Distinct points | Bands | Complete to (eV) | Least direct gap (eV) | ε₁(0) along x | Along y | Along z | Mean |
| --- | --- | --- | --- | --- | --- | --- | --- | --- |
| 2×1×1 | 2 | 780 | 23.83 | 0.313 | 5.811 | 5.522 | 5.618 | 5.650 |
| 3×2×2 | 8 | 780 | 23.57 | 0.307 | 5.699 | 4.992 | 5.526 | 5.406 |

A run is complete up to its top band's lowest level, measured from the valence top. VASP rounds the number of bands up to suit its processors, so two meshes can have unlike numbers. The finer mesh is the one used from here on. As a check, the static limit was also summed directly from the dipoles at the mesh's points, as ε = 1 + (8π e²/V) Σ w r²/ΔE, where r² is the squared dipole as a mean over x, y and z, with e² = 14.400 eV Å, V = 1717.32 Å³ and w each point's weight with its spins. That gives 5.404, against 5.458 from VASP. Up to 21 eV, where both runs are complete, this sum is 5.586 on the coarser mesh and 5.340 on the finer. The table shows how this sum and the oscillator strengths build up with the transitions' energy.

| Up to (eV) | ε₁(0) so far | Electrons' worth of strength |
| --- | --- | --- |
| 1 | 1.614 | 0.27 |
| 2 | 2.112 | 1.60 |
| 3 | 2.376 | 3.64 |
| 4 | 2.709 | 8.71 |
| 5 | 3.058 | 17.55 |
| 6 | 3.363 | 29.03 |
| 7 | 3.644 | 43.91 |
| 8 | 3.984 | 67.75 |
| 10 | 4.567 | 125.94 |
| 12 | 4.931 | 179.92 |
| 14 | 5.115 | 218.13 |
| 16 | 5.215 | 245.91 |
| 18 | 5.281 | 269.22 |
| 20 | 5.325 | 288.92 |
| 22 | 5.353 | 304.54 |
| 24 | 5.372 | 316.98 |
| 26 | 5.384 | 325.89 |
| 28 | 5.392 | 333.70 |
| 30 | 5.397 | 338.80 |
| all | 5.404 | 355.29 |

A complete set of bands would give about the cell's 580 electrons, so 225 are missing, all in transitions above 23.57 eV. One electron's strength at the energy ΔE adds (4π e² ħ²/mV)/ΔE² = 0.80 eV²/ΔE² to the static permittivity. So the permittivity here is too low, by at most 225 × 0.80/23.57² = 0.32, and by less as far as those transitions lie higher.

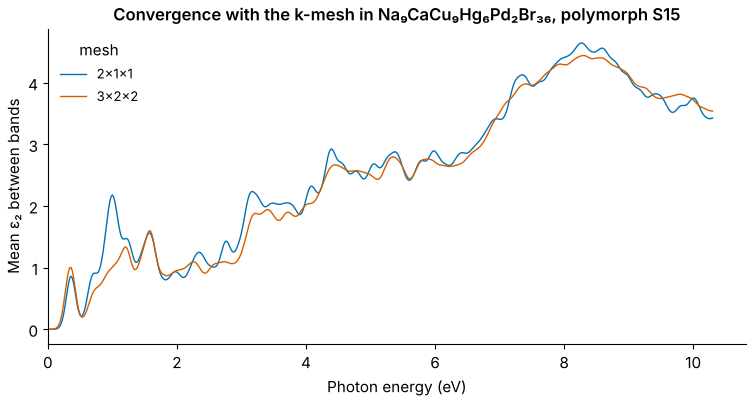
The mean ε₂ of transitions between bands on each k-mesh, as calculated, with no shift and no further smoothing.

#### The gap

The band edges were sought on the finer mesh and in a further run at the held density, at Γ and at the band edges' own points. These are VASP's levels in eV round the gap, where the edges and the least direct gap lie.

```
 k-point     2 :       0.3333    0.5000    0.0000
  band No.  band energies     occupation
    289       1.3727      2.00000
    290       1.6008      2.00000
    291       1.9226      0.00000
    292       1.9787      0.00000
 k-point     3 :       0.0000    0.5000    0.5000
  band No.  band energies     occupation
    289       1.3756      2.00000
    290       1.5930      2.00000
    291       1.9026      0.00000
    292       1.9588      0.00000
 k-point     1 :       0.0000    0.5000    0.0000
  band No.  band energies     occupation
    289       1.3764      2.00000
    290       1.5965      2.00000
    291       1.9032      0.00000
    292       1.9617      0.00000
```

So r²SCAN+rVV10 has the valence top at (0.333, 0.5, 0) and the conduction bottom at (0, 0.5, 0.5), and its gap is 1.9026 − 1.6008 = 0.302 eV. The least direct gap is 0.307 eV, at (0, 0.5, 0).

A semilocal functional tends to make gaps too narrow, so the levels were calculated again in the hybrid HSE06. A gap needs fewer k-points than a spectrum does. It was run at 500 eV on a 2×2×1 mesh, with the band edges' own points added at no weight where the mesh lacks them. r²SCAN was run first with the same settings and no rVV10, to give the starting orbitals and a gap to compare with.

```
 k-point     4 :       0.5000    0.5000    0.0000
  band No.  band energies     occupation
    289       1.4043      2.00000
    290       1.6394      2.00000
    291       1.9453      0.00000
    292       2.0023      0.00000
 k-point     6 :       0.0000    0.5000    0.5000
  band No.  band energies     occupation
    289       1.4089      2.00000
    290       1.6303      2.00000
    291       1.9198      0.00000
    292       1.9773      0.00000
 k-point     3 :       0.0000    0.5000    0.0000
  band No.  band energies     occupation
    289       1.4093      2.00000
    290       1.6339      2.00000
    291       1.9205      0.00000
    292       1.9800      0.00000
```

Its gap is 1.9198 − 1.6394 = 0.280 eV, and its least direct gap among these few points 0.287 eV. The hybrid then took these settings and cycles.

```
ENCUT = 500
NBANDS = 304
GGA = PE
LHFCALC = True
HFSCREEN = 0.20787
PRECFOCK = Fast
```

```
       N       E                     dE             d eps       ncg     rms          rms(c)
DAV:   1    -0.200510124030E+03   -0.20051E+03   -0.75234E+00  5760   0.177E+01    0.376E+00
DAV:   2    -0.200611458057E+03   -0.10133E+00   -0.26510E+00  5088   0.107E+01    0.441E+00
DAV:   3    -0.200605290655E+03    0.61674E-02   -0.68067E-01  6528   0.402E+00    0.376E+00
DAV:   4    -0.200607762870E+03   -0.24722E-02   -0.14883E-01  4960   0.125E+00    0.301E+00
DAV:   5    -0.200599892089E+03    0.78708E-02   -0.31240E-02  4368   0.113E+00    0.202E+00
DAV:   6    -0.200598092300E+03    0.17998E-02   -0.16768E-02  4608   0.398E-01    0.140E+00
DAV:   7    -0.200596646189E+03    0.14461E-02   -0.95143E-04  2112   0.217E-01    0.104E+00
DAV:   8    -0.200595775157E+03    0.87103E-03   -0.16013E-03  2112   0.152E-01    0.756E-01
DAV:   9    -0.200595381673E+03    0.39348E-03   -0.91882E-04  2112   0.154E-01
   1 F= -.20059538E+03 E0= -.20059538E+03  d E =-.362851E-24
```

These are its levels at every point that was run.

```
 k-point     1 :       0.0000    0.0000    0.0000
  band No.  band energies     occupation
    289       0.4862      2.00000
    290       0.7225      2.00000
    291       2.2422      0.00000
    292       2.2482      0.00000
 k-point     2 :       0.5000    0.0000    0.0000
  band No.  band energies     occupation
    289       0.4885      2.00000
    290       0.7246      2.00000
    291       2.2642      0.00000
    292       2.2695      0.00000
 k-point     3 :       0.0000    0.5000    0.0000
  band No.  band energies     occupation
    289       0.4841      2.00000
    290       0.7252      2.00000
    291       2.2383      0.00000
    292       2.2521      0.00000
 k-point     4 :       0.5000    0.5000    0.0000
  band No.  band energies     occupation
    289       0.4802      2.00000
    290       0.7344      2.00000
    291       2.2645      0.00000
    292       2.2742      0.00000
 k-point     5 :       0.3333    0.5000    0.0000
  band No.  band energies     occupation
    289       0.4808      2.00000
    290       0.7320      2.00000
    291       2.2574      0.00000
    292       2.2689      0.00000
 k-point     6 :       0.0000    0.5000    0.5000
  band No.  band energies     occupation
    289       0.4869      2.00000
    290       0.7207      2.00000
    291       2.2357      0.00000
    292       2.2469      0.00000
```

The valence top lies at (0.5, 0.5, 0) and the conduction bottom at (0, 0.5, 0.5), so the gap is 2.2357 − 0.7344 = 1.501 eV. Among these points the least direct gap is 1.513 eV, at (0, 0.5, 0). At the same settings the hybrid thus changes the gap by +1.221 eV. Those settings, with no rVV10, a lower cutoff and fewer points, take the gap from r²SCAN+rVV10's 0.302 to 0.280 eV, which no error bar here covers. Against the gap of the spectrum's own bands, HSE06's lies 1.5013 − 0.3018 = 1.1995 eV higher. Moving all their empty levels up by that puts their least direct gap at 0.307 + 1.200 = 1.51 eV.

For an error bar both were run again on a 1×1×1 mesh. First r²SCAN, then HSE06:

```
 k-point     2 :       0.3333    0.5000    0.0000
  band No.  band energies     occupation
    289       1.4142      2.00000
    290       1.6390      2.00000
    291       1.9412      0.00000
    292       1.9942      0.00000
 k-point     3 :       0.0000    0.5000    0.5000
  band No.  band energies     occupation
    289       1.4180      2.00000
    290       1.6310      2.00000
    291       1.9217      0.00000
    292       1.9750      0.00000
```

```
 k-point     2 :       0.3333    0.5000    0.0000
  band No.  band energies     occupation
    289       0.4885      2.00000
    290       0.7405      2.00000
    291       2.2566      0.00000
    292       2.2685      0.00000
 k-point     3 :       0.0000    0.5000    0.5000
  band No.  band energies     occupation
    289       0.4939      2.00000
    290       0.7282      2.00000
    291       2.2387      0.00000
    292       2.2488      0.00000
```

Here the gaps are 1.9217 − 1.6390 = 0.283 eV and 2.2387 − 0.7405 = 1.498 eV, so the hybrid's change is +1.216 eV. HSE06's gaps on the two meshes differ by |1.5013 − 1.4982| = 0.0031 eV.

Heavy atoms' orbitals make up part of the band edges, so r²SCAN was also run with spinors and spin–orbit coupling, self-consistently on a 1×1×1 mesh with the band edges' own points added. Without the coupling it gave edges that are already printed above. These are the edges with it, where each level holds one electron.

```
 k-point     2 :       0.3333    0.5000    0.0000
  band No.  band energies     occupation
    577       1.4261      1.00000
    578       1.4284      1.00000
    579       1.6479      1.00000
    580       1.6489      1.00000
    581       1.9472      0.00000
    582       1.9477      0.00000
    583       1.9975      0.00000
    584       1.9992      0.00000
 k-point     3 :       0.0000    0.5000    0.5000
  band No.  band energies     occupation
    577       1.4310      1.00000
    578       1.4310      1.00000
    579       1.6407      1.00000
    580       1.6407      1.00000
    581       1.9279      0.00000
    582       1.9279      0.00000
    583       1.9791      0.00000
    584       1.9791      0.00000
```

The gap goes from 1.9217 − 1.6390 = 0.283 eV to 1.9279 − 1.6489 = 0.279 eV, a change of -0.004 eV. Added to HSE06's gap, that gives 1.50 eV. The spectrum below leaves the coupling out.

#### Which transitions are allowed

A transition's oscillator strength along an axis is f = ΔE |r|² / (ħ²/2m), with r the dipole between its two states, read from VASP's file WAVEDER. It is added up over degenerate levels, for one spin. ħ²/2m is 3.810 eV Å². Here and below, physical constants are CODATA's. V1 is the highest filled band and C1 the lowest empty one. Here a transition counts as allowed if f reaches 0.05 along some axis, as forbidden if it stays under 0.001, and as weak in between. These are the lowest at the points of the further run, among those from at most the 11 highest filled bands to at most the 7 lowest empty ones, with r²SCAN+rVV10's own energies.

At (0, 0.5, 0):

| ΔE (eV) | From | To | r² along x, y, z (Å²) | f along x | f along y | f along z | Kind |
| --- | --- | --- | --- | --- | --- | --- | --- |
| 0.307 | V1 (Cu d 80% and Br p 17%) | C1 (Pd d 52% and Br p 40%) | 0.4024, 0.3389, 0.1620 | 0.0324 | 0.0273 | 0.0130 | weak |
| 0.365 | V1 (Cu d 80% and Br p 17%) | C2 (Pd d 49% and Br p 38%) | 0.3177, 0.0255, 0.0680 | 0.0305 | 0.0024 | 0.0065 | weak |
| 0.527 | V2 (Cu d 80% and Br p 17%) | C1 (Pd d 52% and Br p 40%) | 0.0035, 0.0026, 0.0412 | 0.0005 | 0.0004 | 0.0057 | weak |
| 0.585 | V2 (Cu d 80% and Br p 17%) | C2 (Pd d 49% and Br p 38%) | 0.0000, 0.0067, 0.0044 | 0.0000 | 0.0010 | 0.0007 | weak |
| 0.595 | V3 (Cu d 79% and Br p 18%) | C1 (Pd d 52% and Br p 40%) | 0.0017, 0.0114, 0.0047 | 0.0003 | 0.0018 | 0.0007 | weak |
| 0.653 | V3 (Cu d 79% and Br p 18%) | C2 (Pd d 49% and Br p 38%) | 0.0042, 0.0076, 0.0150 | 0.0007 | 0.0013 | 0.0026 | weak |
| 0.682 | V4 (Cu d 79% and Br p 15%) | C1 (Pd d 52% and Br p 40%) | 0.0209, 0.0000, 0.0089 | 0.0037 | 0.0000 | 0.0016 | weak |
| 0.713 | V5 (Cu d 75% and Br p 16%) | C1 (Pd d 52% and Br p 40%) | 0.0002, 0.0155, 0.0332 | 0.0000 | 0.0029 | 0.0062 | weak |
| 0.736 | V6 (Cu d 81% and Br p 13%) | C1 (Pd d 52% and Br p 40%) | 0.0332, 0.0001, 0.0085 | 0.0064 | 0.0000 | 0.0016 | weak |
| 0.740 | V4 (Cu d 79% and Br p 15%) | C2 (Pd d 49% and Br p 38%) | 0.1237, 0.0117, 0.0052 | 0.0240 | 0.0023 | 0.0010 | weak |
| 0.772 | V5 (Cu d 75% and Br p 16%) | C2 (Pd d 49% and Br p 38%) | 0.0000, 0.0320, 0.0247 | 0.0000 | 0.0065 | 0.0050 | weak |
| 0.784 | V7 (Cu d 80% and Br p 14%) | C1 (Pd d 52% and Br p 40%) | 0.0119, 0.0582, 0.0268 | 0.0024 | 0.0120 | 0.0055 | weak |

At (0.333, 0.5, 0):

| ΔE (eV) | From | To | r² along x, y, z (Å²) | f along x | f along y | f along z | Kind |
| --- | --- | --- | --- | --- | --- | --- | --- |
| 0.322 | V1 (Cu d 80% and Br p 17%) | C1 (Pd d 51% and Br p 40%) | 0.0638, 0.0867, 0.0525 | 0.0054 | 0.0073 | 0.0044 | weak |
| 0.378 | V1 (Cu d 80% and Br p 17%) | C2 (Pd d 49% and Br p 38%) | 0.2776, 0.0102, 0.0991 | 0.0275 | 0.0010 | 0.0098 | weak |
| 0.550 | V2 (Cu d 80% and Br p 17%) | C1 (Pd d 51% and Br p 40%) | 0.0031, 0.0009, 0.0092 | 0.0004 | 0.0001 | 0.0013 | weak |
| 0.606 | V2 (Cu d 80% and Br p 17%) | C2 (Pd d 49% and Br p 38%) | 0.0004, 0.0029, 0.0250 | 0.0001 | 0.0005 | 0.0040 | weak |
| 0.613 | V3 (Cu d 79% and Br p 18%) | C1 (Pd d 51% and Br p 40%) | 0.0007, 0.0039, 0.0085 | 0.0001 | 0.0006 | 0.0014 | weak |
| 0.669 | V3 (Cu d 79% and Br p 18%) | C2 (Pd d 49% and Br p 38%) | 0.0017, 0.0078, 0.0042 | 0.0003 | 0.0014 | 0.0007 | weak |
| 0.697 | V4 (Cu d 77% and Br p 16%) | C1 (Pd d 51% and Br p 40%) | 0.0149, 0.0699, 0.0001 | 0.0027 | 0.0128 | 0.0000 | weak |
| 0.734 | V5 (Cu d 78% and Br p 15%) | C1 (Pd d 51% and Br p 40%) | 0.0021, 0.0020, 0.0019 | 0.0004 | 0.0004 | 0.0004 | forbidden |
| 0.750 | V6 (Cu d 79% and Br p 14%) | C1 (Pd d 51% and Br p 40%) | 0.0220, 0.0052, 0.0411 | 0.0043 | 0.0010 | 0.0081 | weak |
| 0.753 | V4 (Cu d 77% and Br p 16%) | C2 (Pd d 49% and Br p 38%) | 0.0976, 0.0024, 0.0195 | 0.0193 | 0.0005 | 0.0039 | weak |
| 0.790 | V5 (Cu d 78% and Br p 15%) | C2 (Pd d 49% and Br p 38%) | 0.0011, 0.0080, 0.0157 | 0.0002 | 0.0017 | 0.0033 | weak |
| 0.806 | V6 (Cu d 79% and Br p 14%) | C2 (Pd d 49% and Br p 38%) | 0.0138, 0.0006, 0.0013 | 0.0029 | 0.0001 | 0.0003 | weak |

At (0, 0.5, 0.5):

| ΔE (eV) | From | To | r² along x, y, z (Å²) | f along x | f along y | f along z | Kind |
| --- | --- | --- | --- | --- | --- | --- | --- |
| 0.310 | V1 (Cu d 80% and Br p 16%) | C1 (Pd d 52% and Br p 40%) | 0.1049, 0.3498, 0.0720 | 0.0085 | 0.0284 | 0.0059 | weak |
| 0.366 | V1 (Cu d 80% and Br p 16%) | C2 (Pd d 49% and Br p 38%) | 0.1610, 0.1186, 0.3725 | 0.0155 | 0.0114 | 0.0358 | weak |
| 0.527 | V2 (Cu d 80% and Br p 17%) | C1 (Pd d 52% and Br p 40%) | 0.0138, 0.0167, 0.0025 | 0.0019 | 0.0023 | 0.0003 | weak |
| 0.583 | V2 (Cu d 80% and Br p 17%) | C2 (Pd d 49% and Br p 38%) | 0.0008, 0.0058, 0.0071 | 0.0001 | 0.0009 | 0.0011 | weak |
| 0.592 | V3 (Cu d 79% and Br p 18%) | C1 (Pd d 52% and Br p 40%) | 0.0416, 0.0095, 0.0149 | 0.0065 | 0.0015 | 0.0023 | weak |
| 0.648 | V3 (Cu d 79% and Br p 18%) | C2 (Pd d 49% and Br p 38%) | 0.0098, 0.0015, 0.0169 | 0.0017 | 0.0003 | 0.0029 | weak |
| 0.662 | V4 (Cu d 76% and Br p 16%) | C1 (Pd d 52% and Br p 40%) | 0.0056, 0.0057, 0.0842 | 0.0010 | 0.0010 | 0.0146 | weak |
| 0.711 | V5 (Cu d 81% and Br p 14%) | C1 (Pd d 52% and Br p 40%) | 0.0313, 0.0178, 0.0682 | 0.0059 | 0.0033 | 0.0127 | weak |
| 0.718 | V4 (Cu d 76% and Br p 16%) | C2 (Pd d 49% and Br p 38%) | 0.1337, 0.0010, 0.0221 | 0.0252 | 0.0002 | 0.0042 | weak |
| 0.765 | V6 (Cu d 75% and Br p 15%) | C1 (Pd d 52% and Br p 40%) | 0.0097, 0.0030, 0.0001 | 0.0019 | 0.0006 | 0.0000 | weak |
| 0.767 | V5 (Cu d 81% and Br p 14%) | C2 (Pd d 49% and Br p 38%) | 0.0124, 0.0131, 0.0041 | 0.0025 | 0.0026 | 0.0008 | weak |
| 0.786 | V7 (Cu d 83% and Br p 13%) | C1 (Pd d 52% and Br p 40%) | 0.0446, 0.0009, 0.1305 | 0.0092 | 0.0002 | 0.0269 | weak |

At Γ:

| ΔE (eV) | From | To | r² along x, y, z (Å²) | f along x | f along y | f along z | Kind |
| --- | --- | --- | --- | --- | --- | --- | --- |
| 0.313 | V1 (Cu d 80% and Br p 17%) | C1 (Pd d 52% and Br p 40%) | 0.0028, 0.0007, 0.0039 | 0.0002 | 0.0001 | 0.0003 | forbidden |
| 0.367 | V1 (Cu d 80% and Br p 17%) | C2 (Pd d 49% and Br p 38%) | 0.3635, 0.0269, 0.1555 | 0.0350 | 0.0026 | 0.0150 | weak |
| 0.524 | V2 (Cu d 80% and Br p 17%) | C1 (Pd d 52% and Br p 40%) | 0.0136, 0.0508, 0.0064 | 0.0019 | 0.0070 | 0.0009 | weak |
| 0.577 | V2 (Cu d 80% and Br p 17%) | C2 (Pd d 49% and Br p 38%) | 0.0020, 0.0048, 0.0066 | 0.0003 | 0.0007 | 0.0010 | weak |
| 0.593 | V3 (Cu d 79% and Br p 18%) | C1 (Pd d 52% and Br p 40%) | 0.0006, 0.0114, 0.0023 | 0.0001 | 0.0018 | 0.0004 | weak |
| 0.634 | V4 (Cu d 81% and Br p 17%) | C1 (Pd d 52% and Br p 40%) | 0.0134, 0.0000, 0.0042 | 0.0022 | 0.0000 | 0.0007 | weak |
| 0.646 | V3 (Cu d 79% and Br p 18%) | C2 (Pd d 49% and Br p 38%) | 0.0343, 0.0017, 0.0090 | 0.0058 | 0.0003 | 0.0015 | weak |
| 0.676 | V1 (Cu d 80% and Br p 17%) | C3 (Br p 36%, Hg s 31% and Cu d 15%) | 0.0506, 0.0575, 0.5074 | 0.0090 | 0.0102 | 0.0900 | allowed |
| 0.683 | V5 (Cu d 82% and Br p 14%) | C1 (Pd d 52% and Br p 40%) | 0.0310, 0.0267, 0.0084 | 0.0056 | 0.0048 | 0.0015 | weak |
| 0.687 | V4 (Cu d 81% and Br p 17%) | C2 (Pd d 49% and Br p 38%) | 0.0626, 0.0052, 0.0013 | 0.0113 | 0.0009 | 0.0002 | weak |
| 0.718 | V6 (Cu d 71%, Br p 16% and Pd d 10%) | C1 (Pd d 52% and Br p 40%) | 0.0247, 0.0530, 0.0097 | 0.0046 | 0.0100 | 0.0018 | weak |
| 0.737 | V5 (Cu d 82% and Br p 14%) | C2 (Pd d 49% and Br p 38%) | 0.0118, 0.0126, 0.0366 | 0.0023 | 0.0024 | 0.0071 | weak |

The lowest transition, at (0, 0.5, 0), goes from Cu d 80% and Br p 17% to Pd d 52% and Br p 40%. It is weak, with f = 0.032 along x. The lowest allowed one at the points listed lies 0.369 eV higher, at Γ.

#### The spectrum

These are rows of VASP's imaginary part, every 0.1 eV and then every 0.5, on the 3×2×2 mesh, from just under the gap, before any shift.

```
  frequency dependent IMAGINARY DIELECTRIC FUNCTION (independent particle, no local field effects) density-density
     E(ev)      X         Y         Z
    0.100000    0.021191    0.014836    0.028170
    0.200000    0.155934    0.161361    0.171137
    0.300000    1.074262    0.635879    0.790498
    0.400000    1.419522    0.419814    0.733664
    0.500000    0.362895    0.154268    0.232961
    0.600000    0.276934    0.271613    0.375357
    0.700000    0.675035    0.424688    0.690525
    0.800000    0.814216    0.532091    0.768374
    0.900000    0.995421    0.829629    0.827113
    1.000000    1.212926    1.150499    0.649217
    1.100000    1.527062    1.210204    0.712540
    1.200000    1.802970    1.452598    0.794923
    1.300000    1.267019    1.161781    0.718997
    1.400000    1.120571    1.011116    0.956811
    1.500000    1.652918    1.106094    1.384387
    1.600000    1.903026    1.131524    1.704596
    1.700000    1.063908    0.903677    1.309236
    1.800000    0.605935    0.860787    1.155908
    1.900000    0.728767    0.794127    1.157887
    2.000000    0.880638    0.612226    1.376872
    2.100000    1.062315    0.558015    1.313555
    2.200000    1.178882    0.804058    1.203324
    2.300000    1.133070    0.905502    1.195105
    2.400000    0.991698    0.737882    1.069337
    2.500000    1.135790    0.644818    1.121183
    2.600000    1.408315    0.660402    1.132744
    2.700000    1.489807    0.758158    1.024717
    2.800000    1.316797    0.791048    1.095212
    2.900000    1.212818    0.835576    1.170821
    3.000000    1.314329    1.166457    1.251814
    3.100000    1.527615    1.704068    1.624867
    3.200000    1.735720    2.013880    1.888089
    3.300000    1.765636    1.853268    2.002805
    3.400000    1.809235    1.795259    2.202418
    3.500000    1.706489    1.793868    2.049862
    3.600000    1.577710    1.642617    2.119358
    3.700000    1.791706    1.625609    2.259237
    3.800000    1.901867    1.534418    2.084125
    3.900000    1.921332    1.689474    2.027212
    4.000000    2.121389    1.751584    2.177145
    4.100000    2.157381    1.803513    2.181686
    4.200000    2.190879    1.888913    2.525938
    4.300000    2.396284    1.979848    3.011062
    4.400000    2.554155    2.027903    3.374943
    4.500000    2.703840    1.898221    3.354511
    4.600000    2.704676    1.809430    3.245934
    4.700000    2.811869    1.720919    3.123565
    4.800000    3.026475    1.686999    3.015358
    4.900000    2.824862    1.704361    3.090759
    5.000000    2.717766    1.727803    3.053083
    5.100000    2.706932    1.763757    2.850675
    5.200000    2.938905    1.845617    2.900637
    5.300000    3.177308    1.856767    3.275760
    5.400000    2.943543    1.867597    3.534323
    5.500000    2.523762    1.896056    3.440600
    5.600000    2.244519    1.904275    3.202853
    5.700000    2.328181    1.849870    3.564198
    5.800000    2.458943    1.948678    3.819606
    5.900000    2.350526    1.983906    3.925829
    6.000000    2.234006    2.040724    3.838797
    6.100000    2.256025    2.203562    3.532789
    6.200000    2.297266    2.306269    3.346626
    6.300000    2.276837    2.463075    3.209104
    6.400000    2.437824    2.633475    3.001183
    6.500000    2.639368    2.711160    2.990890
    6.600000    2.772882    2.822796    3.044768
    6.700000    3.010703    2.876910    3.010628
    6.800000    3.212051    3.077420    3.113066
    6.900000    3.402416    3.302301    3.368040
    7.000000    3.571912    3.450685    3.533445
    7.100000    3.743647    3.655472    3.633466
    7.200000    3.820337    3.840503    3.662337
    7.300000    3.893507    4.007262    3.874359
    7.400000    3.829521    4.064967    4.049166
    7.500000    3.816878    4.019255    4.031033
    7.600000    3.962721    4.106619    3.992209
    7.700000    4.041842    4.273904    4.085238
    7.800000    4.139983    4.346596    4.142988
    7.900000    4.260459    4.451970    4.171424
    8.000000    4.112570    4.530127    4.238656
    8.100000    4.158028    4.557719    4.262829
    8.200000    4.392411    4.586677    4.272374
    8.300000    4.499199    4.546376    4.285526
    8.400000    4.506954    4.439193    4.225970
    8.500000    4.616166    4.318179    4.290361
    8.600000    4.612543    4.296918    4.295076
    8.700000    4.406813    4.366935    4.179329
    8.800000    4.269951    4.397350    4.139890
    8.900000    4.284077    4.368380    3.995564
    9.000000    4.295336    4.335337    3.735315
    9.100000    4.097417    4.210394    3.634812
    9.200000    4.046493    4.049308    3.692407
    9.300000    4.046119    3.911110    3.688508
    9.400000    3.924747    3.830588    3.570195
    9.500000    3.839956    3.870329    3.540947
    9.600000    3.894146    3.868251    3.556488
    9.700000    3.951105    3.837074    3.594573
    9.800000    3.998304    3.813352    3.646332
    9.900000    3.905036    3.813871    3.610130
   10.000000    3.830399    3.749660    3.585344
   10.100000    3.706251    3.654718    3.499267
   10.200000    3.598358    3.656956    3.457028
   10.300000    3.598171    3.623203    3.402047
   10.500000    3.419153    3.567437    3.315728
   11.000000    3.180962    3.238001    3.119087
   11.500000    2.758330    2.809591    2.692169
   12.000000    2.534874    2.499267    2.450413
   12.500000    2.165572    2.145758    2.120753
   13.000000    1.814694    1.815734    1.779092
   13.500000    1.591614    1.582585    1.534038
   14.000000    1.399371    1.412602    1.396712
   14.500000    1.254051    1.262820    1.300114
   15.000000    1.151112    1.174054    1.185586
   15.500000    1.043006    1.041840    1.071240
   16.000000    0.975203    0.981982    0.997539
   16.500000    0.917612    0.935208    0.944416
   17.000000    0.878686    0.882599    0.873787
   17.500000    0.790231    0.832513    0.779069
   18.000000    0.712496    0.805721    0.709234
   18.500000    0.666440    0.740104    0.672749
   19.000000    0.636877    0.693113    0.643114
   19.500000    0.607436    0.650436    0.603257
   20.000000    0.554890    0.566660    0.555817
   20.500000    0.510599    0.525561    0.499365
   21.000000    0.473831    0.476610    0.445496
   21.500000    0.433767    0.448992    0.406168
   22.000000    0.387863    0.417007    0.371844
   22.500000    0.360670    0.390687    0.353192
   23.000000    0.337710    0.357832    0.341336
   23.500000    0.309202    0.320187    0.308831
```

Every transition under 30 eV was moved up by the 1.200 eV that brings the gap to HSE06's, with its dipole kept, and ε₁ was found again. That takes the mean static permittivity from 5.41 to 4.21, with principal values from 3.93 to 4.47.

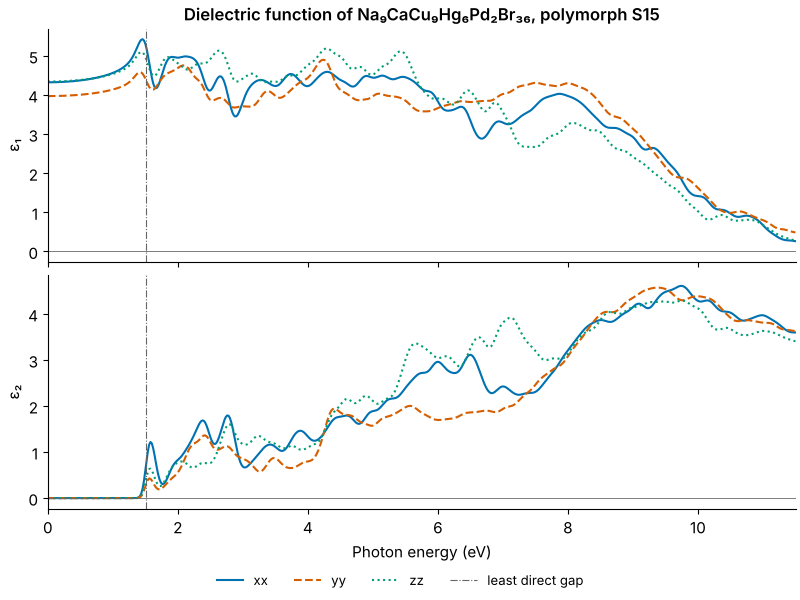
The real (top) and imaginary (bottom) diagonal parts of the dielectric tensor from independent transitions in r²SCAN+rVV10, moved up by 1.20 eV to HSE06's gap, smoothed by 0.05 eV.

The table gives the tensor that results, in the axes above, each value as a mean over 0.02 eV. The complex index is n + ik = √ε, the absorption coefficient is α = 4πk/λ, and the reflectance face on is |(√ε − 1)/(√ε + 1)|². In the table n, k and α are those of the mean of the tensor's diagonal, and R is the mean over its three principal polarisations.

| Energy (eV) | ε₁ xx | ε₁ yy | ε₁ zz | ε₁ xy | ε₁ xz | ε₁ yz | ε₂ xx | ε₂ yy | ε₂ zz | ε₂ xy | ε₂ xz | ε₂ yz | n | k | α (1/µm) | R (%) |
| --- | --- | --- | --- | --- | --- | --- | --- | --- | --- | --- | --- | --- | --- | --- | --- | --- |
| 0.0 | 4.33 | 3.97 | 4.34 | 0.09 | -0.09 | -0.12 | 0.00 | 0.00 | 0.00 | 0.00 | 0.00 | 0.00 | 2.053 | 0.000 | 0.00 | 11.9 |
| 0.5 | 4.37 | 4.01 | 4.38 | 0.09 | -0.10 | -0.12 | 0.00 | 0.00 | 0.00 | 0.00 | 0.00 | 0.00 | 2.063 | 0.000 | 0.00 | 12.0 |
| 0.6 | 4.40 | 4.02 | 4.40 | 0.09 | -0.10 | -0.12 | 0.00 | 0.00 | 0.00 | 0.00 | 0.00 | 0.00 | 2.067 | 0.000 | 0.00 | 12.1 |
| 0.7 | 4.42 | 4.04 | 4.43 | 0.10 | -0.11 | -0.12 | 0.00 | 0.00 | 0.00 | 0.00 | 0.00 | 0.00 | 2.073 | 0.000 | 0.00 | 12.2 |
| 0.8 | 4.46 | 4.07 | 4.46 | 0.10 | -0.11 | -0.12 | 0.00 | 0.00 | 0.00 | 0.00 | 0.00 | 0.00 | 2.080 | 0.000 | 0.00 | 12.3 |
| 0.9 | 4.51 | 4.10 | 4.49 | 0.10 | -0.12 | -0.13 | 0.00 | 0.00 | 0.00 | 0.00 | 0.00 | 0.00 | 2.089 | 0.000 | 0.00 | 12.4 |
| 1.0 | 4.56 | 4.14 | 4.54 | 0.10 | -0.14 | -0.13 | 0.00 | 0.00 | 0.00 | 0.00 | 0.00 | 0.00 | 2.101 | 0.000 | 0.00 | 12.6 |
| 1.1 | 4.64 | 4.19 | 4.60 | 0.11 | -0.16 | -0.13 | 0.00 | 0.00 | 0.00 | 0.00 | 0.00 | 0.00 | 2.115 | 0.000 | 0.00 | 12.8 |
| 1.2 | 4.75 | 4.26 | 4.68 | 0.11 | -0.19 | -0.13 | 0.00 | 0.00 | 0.00 | 0.00 | 0.00 | 0.00 | 2.136 | 0.000 | 0.00 | 13.1 |
| 1.3 | 4.93 | 4.39 | 4.82 | 0.14 | -0.26 | -0.12 | 0.00 | 0.00 | 0.00 | 0.00 | 0.00 | 0.00 | 2.171 | 0.000 | 0.00 | 13.6 |
| 1.4 | 5.33 | 4.63 | 5.10 | 0.18 | -0.42 | -0.10 | 0.00 | 0.00 | 0.00 | 0.00 | 0.00 | 0.00 | 2.241 | 0.000 | 0.00 | 14.6 |
| 1.5 | 5.51 | 4.46 | 5.07 | -0.03 | -0.44 | -0.06 | 0.00 | 0.00 | 0.00 | 0.00 | 0.00 | 0.00 | 2.239 | 0.000 | 0.00 | 14.6 |
| 1.6 | 4.29 | 4.05 | 4.41 | -0.03 | 0.17 | -0.24 | 1.42 | 0.40 | 0.68 | -0.11 | -0.61 | 0.18 | 2.071 | 0.201 | 3.25 | 12.8 |
| 1.7 | 4.15 | 4.30 | 4.60 | 0.14 | 0.25 | -0.34 | 0.37 | 0.15 | 0.20 | -0.03 | -0.12 | 0.02 | 2.086 | 0.057 | 0.98 | 12.4 |
| 1.8 | 4.80 | 4.53 | 4.98 | 0.09 | 0.03 | -0.27 | 0.28 | 0.27 | 0.36 | 0.07 | -0.06 | -0.08 | 2.185 | 0.069 | 1.25 | 13.9 |
| 1.9 | 5.02 | 4.59 | 4.95 | -0.03 | -0.01 | -0.23 | 0.67 | 0.43 | 0.69 | 0.03 | -0.11 | -0.02 | 2.207 | 0.135 | 2.60 | 14.3 |
| 2.0 | 4.93 | 4.69 | 4.82 | 0.00 | -0.04 | -0.33 | 0.82 | 0.54 | 0.77 | -0.09 | -0.12 | -0.08 | 2.200 | 0.161 | 3.27 | 14.3 |
| 2.1 | 5.00 | 4.79 | 4.66 | 0.02 | -0.03 | -0.20 | 0.99 | 0.82 | 0.82 | -0.07 | -0.23 | -0.19 | 2.204 | 0.199 | 4.23 | 14.5 |
| 2.2 | 4.97 | 4.60 | 4.66 | 0.00 | 0.12 | -0.15 | 1.22 | 1.17 | 0.64 | -0.17 | -0.21 | -0.03 | 2.190 | 0.230 | 5.13 | 14.4 |
| 2.3 | 4.87 | 4.39 | 4.82 | 0.07 | 0.17 | -0.29 | 1.53 | 1.19 | 0.70 | -0.27 | -0.07 | -0.04 | 2.182 | 0.262 | 6.10 | 14.4 |
| 2.4 | 4.38 | 4.21 | 4.79 | 0.34 | 0.05 | -0.31 | 1.79 | 1.43 | 0.79 | -0.41 | 0.08 | -0.15 | 2.134 | 0.313 | 7.61 | 14.1 |
| 2.5 | 4.00 | 3.80 | 4.90 | 0.60 | -0.17 | -0.24 | 1.27 | 1.20 | 0.72 | -0.04 | 0.00 | -0.17 | 2.073 | 0.256 | 6.49 | 12.8 |
| 2.6 | 4.45 | 3.92 | 5.16 | 0.42 | -0.18 | -0.31 | 1.13 | 1.02 | 0.96 | 0.19 | -0.23 | -0.15 | 2.138 | 0.242 | 6.39 | 13.6 |
| 2.7 | 4.50 | 3.93 | 5.11 | 0.26 | 0.00 | -0.33 | 1.66 | 1.11 | 1.40 | 0.27 | -0.37 | -0.35 | 2.149 | 0.324 | 8.86 | 14.2 |
| 2.8 | 3.73 | 3.71 | 4.60 | 0.06 | 0.25 | -0.13 | 1.89 | 1.13 | 1.71 | 0.20 | -0.28 | -0.45 | 2.041 | 0.386 | 10.96 | 13.2 |
| 2.9 | 3.34 | 3.68 | 4.29 | 0.04 | 0.24 | 0.05 | 1.06 | 0.90 | 1.30 | 0.01 | -0.02 | -0.35 | 1.961 | 0.277 | 8.14 | 11.3 |
| 3.0 | 3.85 | 3.72 | 4.42 | 0.15 | 0.10 | 0.09 | 0.61 | 0.87 | 1.17 | -0.08 | 0.02 | -0.17 | 2.011 | 0.220 | 6.67 | 11.7 |
| 3.1 | 4.22 | 3.70 | 4.55 | 0.31 | 0.00 | -0.04 | 0.72 | 0.79 | 1.16 | -0.09 | 0.00 | -0.07 | 2.050 | 0.217 | 6.83 | 12.3 |
| 3.2 | 4.36 | 3.74 | 4.52 | 0.43 | -0.08 | -0.09 | 0.88 | 0.61 | 1.37 | 0.05 | -0.13 | -0.14 | 2.064 | 0.231 | 7.50 | 12.5 |
| 3.3 | 4.40 | 4.03 | 4.32 | 0.42 | 0.03 | -0.09 | 1.07 | 0.56 | 1.32 | 0.24 | -0.26 | -0.14 | 2.074 | 0.237 | 7.92 | 12.8 |
| 3.4 | 4.31 | 4.13 | 4.35 | 0.28 | 0.17 | -0.10 | 1.18 | 0.81 | 1.20 | 0.34 | -0.23 | -0.15 | 2.080 | 0.256 | 8.82 | 12.9 |
| 3.5 | 4.20 | 3.96 | 4.33 | 0.16 | 0.23 | -0.11 | 1.12 | 0.90 | 1.20 | 0.34 | -0.13 | -0.15 | 2.057 | 0.261 | 9.26 | 12.6 |
| 3.6 | 4.32 | 3.91 | 4.38 | 0.08 | 0.18 | -0.15 | 0.99 | 0.73 | 1.06 | 0.25 | -0.04 | -0.16 | 2.063 | 0.225 | 8.19 | 12.5 |
| 3.7 | 4.56 | 4.07 | 4.53 | 0.15 | 0.14 | -0.15 | 1.14 | 0.65 | 1.12 | 0.21 | -0.08 | -0.25 | 2.106 | 0.230 | 8.62 | 13.2 |
| 3.8 | 4.51 | 4.22 | 4.47 | 0.16 | 0.18 | -0.07 | 1.41 | 0.66 | 1.14 | 0.33 | -0.08 | -0.26 | 2.113 | 0.252 | 9.72 | 13.4 |
| 3.9 | 4.31 | 4.35 | 4.61 | 0.02 | 0.20 | -0.07 | 1.49 | 0.76 | 1.02 | 0.40 | -0.09 | -0.21 | 2.119 | 0.258 | 10.19 | 13.6 |
| 4.0 | 4.19 | 4.42 | 4.78 | -0.12 | 0.28 | -0.11 | 1.33 | 0.80 | 1.11 | 0.34 | -0.04 | -0.25 | 2.128 | 0.253 | 10.26 | 13.7 |
| 4.1 | 4.35 | 4.65 | 4.87 | -0.21 | 0.27 | -0.03 | 1.22 | 0.84 | 1.17 | 0.26 | 0.08 | -0.28 | 2.165 | 0.249 | 10.34 | 14.1 |
| 4.2 | 4.53 | 4.91 | 5.10 | -0.30 | 0.18 | -0.06 | 1.31 | 1.17 | 1.26 | 0.12 | 0.10 | -0.22 | 2.220 | 0.280 | 11.94 | 15.0 |
| 4.3 | 4.62 | 4.88 | 5.23 | -0.26 | 0.20 | -0.10 | 1.53 | 1.72 | 1.63 | -0.15 | 0.09 | -0.27 | 2.245 | 0.362 | 15.78 | 15.7 |
| 4.4 | 4.52 | 4.37 | 5.06 | 0.01 | 0.15 | -0.11 | 1.74 | 2.01 | 1.89 | -0.18 | 0.19 | -0.34 | 2.198 | 0.427 | 19.05 | 15.5 |
| 4.5 | 4.37 | 4.11 | 5.01 | 0.01 | 0.03 | -0.07 | 1.76 | 1.84 | 2.01 | -0.14 | 0.14 | -0.49 | 2.165 | 0.432 | 19.72 | 15.1 |
| 4.6 | 4.31 | 4.04 | 4.77 | 0.14 | 0.03 | 0.20 | 1.82 | 1.81 | 2.21 | -0.25 | 0.09 | -0.54 | 2.140 | 0.454 | 21.17 | 15.0 |
| 4.7 | 4.17 | 3.90 | 4.64 | 0.35 | 0.04 | 0.34 | 1.70 | 1.79 | 2.04 | -0.15 | 0.03 | -0.35 | 2.104 | 0.438 | 20.87 | 14.4 |
| 4.8 | 4.37 | 3.86 | 4.76 | 0.35 | 0.11 | 0.34 | 1.57 | 1.64 | 2.11 | 0.05 | 0.04 | -0.16 | 2.122 | 0.418 | 20.33 | 14.4 |
| 4.9 | 4.53 | 3.88 | 4.59 | 0.27 | 0.11 | 0.17 | 1.79 | 1.62 | 2.27 | 0.07 | 0.12 | -0.09 | 2.129 | 0.445 | 22.09 | 14.7 |
| 5.0 | 4.42 | 3.97 | 4.49 | 0.30 | 0.03 | 0.16 | 1.90 | 1.54 | 2.10 | 0.05 | 0.13 | -0.16 | 2.117 | 0.436 | 22.10 | 14.5 |
| 5.1 | 4.50 | 4.06 | 4.68 | 0.40 | 0.02 | 0.16 | 1.92 | 1.70 | 2.02 | 0.10 | 0.05 | -0.11 | 2.145 | 0.439 | 22.67 | 14.9 |
| 5.2 | 4.48 | 3.98 | 4.77 | 0.42 | 0.08 | 0.10 | 2.13 | 1.76 | 2.17 | 0.26 | 0.08 | -0.13 | 2.152 | 0.469 | 24.74 | 15.2 |
| 5.3 | 4.38 | 3.97 | 4.91 | 0.33 | 0.03 | 0.09 | 2.16 | 1.81 | 2.18 | 0.36 | 0.11 | -0.22 | 2.156 | 0.476 | 25.56 | 15.3 |
| 5.4 | 4.46 | 3.94 | 5.15 | 0.26 | 0.03 | 0.23 | 2.20 | 1.88 | 2.53 | 0.35 | 0.06 | -0.28 | 2.184 | 0.504 | 27.58 | 15.9 |
| 5.5 | 4.47 | 3.87 | 5.08 | 0.26 | 0.09 | 0.37 | 2.40 | 1.98 | 3.02 | 0.40 | 0.04 | -0.17 | 2.188 | 0.563 | 31.39 | 16.4 |
| 5.6 | 4.38 | 3.70 | 4.67 | 0.20 | 0.13 | 0.33 | 2.56 | 2.02 | 3.37 | 0.43 | 0.18 | 0.05 | 2.152 | 0.615 | 34.92 | 16.4 |
| 5.7 | 4.25 | 3.58 | 4.27 | 0.20 | -0.02 | 0.11 | 2.71 | 1.90 | 3.35 | 0.49 | 0.21 | 0.07 | 2.105 | 0.631 | 36.45 | 16.1 |
| 5.8 | 4.09 | 3.58 | 4.06 | 0.06 | -0.02 | 0.05 | 2.71 | 1.82 | 3.26 | 0.58 | 0.13 | -0.10 | 2.074 | 0.626 | 36.79 | 15.7 |
| 5.9 | 4.11 | 3.59 | 3.90 | -0.02 | -0.03 | 0.20 | 2.82 | 1.73 | 3.14 | 0.51 | 0.20 | -0.17 | 2.063 | 0.622 | 37.19 | 15.6 |
| 6.0 | 3.83 | 3.67 | 3.91 | -0.09 | -0.18 | 0.27 | 3.01 | 1.69 | 3.02 | 0.51 | 0.18 | -0.05 | 2.049 | 0.628 | 38.19 | 15.6 |
| 6.1 | 3.59 | 3.73 | 3.91 | -0.11 | -0.20 | 0.21 | 2.83 | 1.71 | 3.09 | 0.44 | -0.02 | -0.03 | 2.033 | 0.626 | 38.71 | 15.4 |
| 6.2 | 3.60 | 3.76 | 3.75 | -0.12 | -0.03 | 0.25 | 2.73 | 1.72 | 3.06 | 0.46 | -0.07 | -0.04 | 2.022 | 0.619 | 38.91 | 15.2 |
| 6.3 | 3.67 | 3.83 | 3.78 | -0.18 | 0.05 | 0.29 | 2.70 | 1.75 | 2.85 | 0.46 | 0.03 | 0.03 | 2.029 | 0.600 | 38.28 | 15.1 |
| 6.4 | 3.73 | 3.84 | 4.08 | -0.21 | 0.00 | 0.23 | 2.94 | 1.85 | 2.89 | 0.47 | 0.12 | 0.10 | 2.066 | 0.619 | 40.17 | 15.7 |
| 6.5 | 3.35 | 3.81 | 4.14 | -0.35 | -0.08 | 0.19 | 3.18 | 1.86 | 3.27 | 0.51 | 0.14 | 0.09 | 2.055 | 0.674 | 44.42 | 16.3 |
| 6.6 | 2.93 | 3.83 | 3.87 | -0.52 | -0.16 | 0.17 | 2.94 | 1.87 | 3.51 | 0.37 | 0.09 | 0.11 | 2.006 | 0.691 | 46.24 | 16.1 |
| 6.7 | 2.86 | 3.85 | 3.54 | -0.52 | -0.17 | 0.18 | 2.52 | 1.90 | 3.45 | 0.14 | 0.02 | 0.10 | 1.965 | 0.668 | 45.34 | 15.2 |
| 6.8 | 3.10 | 3.84 | 3.67 | -0.38 | -0.17 | 0.17 | 2.25 | 1.90 | 3.19 | 0.01 | -0.04 | 0.17 | 1.980 | 0.617 | 42.56 | 14.6 |
| 6.9 | 3.35 | 3.92 | 3.87 | -0.25 | -0.16 | 0.12 | 2.33 | 1.85 | 3.56 | 0.01 | -0.11 | 0.19 | 2.029 | 0.635 | 44.43 | 15.3 |
| 7.0 | 3.29 | 4.04 | 3.55 | -0.19 | -0.06 | 0.06 | 2.46 | 1.95 | 3.82 | 0.07 | -0.19 | 0.21 | 2.022 | 0.679 | 48.14 | 15.9 |
| 7.1 | 3.24 | 4.05 | 3.28 | -0.18 | 0.05 | 0.02 | 2.35 | 1.99 | 3.95 | 0.12 | -0.12 | 0.18 | 2.000 | 0.690 | 49.67 | 15.9 |
| 7.2 | 3.34 | 4.19 | 2.82 | -0.22 | 0.03 | -0.03 | 2.24 | 2.04 | 3.85 | 0.16 | -0.06 | 0.19 | 1.979 | 0.685 | 49.99 | 15.9 |
| 7.3 | 3.49 | 4.24 | 2.67 | -0.30 | 0.05 | -0.10 | 2.25 | 2.21 | 3.53 | 0.12 | -0.05 | 0.13 | 1.980 | 0.672 | 49.74 | 15.7 |
| 7.4 | 3.56 | 4.26 | 2.69 | -0.27 | 0.04 | -0.08 | 2.29 | 2.30 | 3.34 | 0.03 | 0.02 | 0.05 | 1.987 | 0.665 | 49.91 | 15.6 |
| 7.5 | 3.72 | 4.33 | 2.65 | -0.21 | -0.02 | -0.03 | 2.29 | 2.46 | 3.21 | 0.06 | -0.02 | 0.04 | 2.002 | 0.663 | 50.38 | 15.7 |
| 7.6 | 3.89 | 4.28 | 2.75 | -0.24 | 0.03 | -0.01 | 2.44 | 2.63 | 3.00 | 0.10 | -0.03 | 0.07 | 2.020 | 0.665 | 51.26 | 15.8 |
| 7.7 | 3.96 | 4.26 | 2.94 | -0.29 | 0.02 | -0.06 | 2.63 | 2.72 | 3.00 | 0.05 | -0.01 | 0.11 | 2.045 | 0.681 | 53.12 | 16.2 |
| 7.8 | 4.01 | 4.22 | 2.98 | -0.25 | 0.02 | -0.10 | 2.78 | 2.83 | 3.05 | 0.01 | -0.01 | 0.07 | 2.056 | 0.702 | 55.48 | 16.5 |
| 7.9 | 4.04 | 4.25 | 3.06 | -0.29 | 0.02 | -0.16 | 3.02 | 2.89 | 3.01 | 0.02 | 0.01 | 0.04 | 2.074 | 0.716 | 57.36 | 16.9 |
| 8.0 | 3.97 | 4.32 | 3.27 | -0.27 | -0.02 | -0.18 | 3.21 | 3.08 | 3.11 | -0.06 | 0.01 | -0.11 | 2.100 | 0.746 | 60.48 | 17.4 |
| 8.1 | 3.92 | 4.26 | 3.30 | -0.23 | -0.04 | -0.03 | 3.40 | 3.29 | 3.36 | -0.05 | -0.03 | -0.19 | 2.110 | 0.794 | 65.18 | 18.1 |
| 8.2 | 3.81 | 4.19 | 3.23 | -0.23 | -0.02 | 0.08 | 3.58 | 3.45 | 3.53 | -0.09 | -0.10 | -0.12 | 2.107 | 0.835 | 69.37 | 18.6 |
| 8.3 | 3.64 | 4.13 | 3.11 | -0.17 | 0.11 | 0.09 | 3.74 | 3.66 | 3.63 | -0.10 | -0.11 | -0.04 | 2.096 | 0.877 | 73.79 | 19.1 |
| 8.4 | 3.47 | 3.98 | 3.10 | -0.12 | 0.15 | 0.08 | 3.81 | 3.84 | 3.67 | -0.07 | 0.03 | -0.01 | 2.083 | 0.906 | 77.16 | 19.4 |
| 8.5 | 3.30 | 3.79 | 3.07 | -0.15 | 0.05 | 0.07 | 3.89 | 4.00 | 3.87 | 0.02 | 0.09 | 0.03 | 2.070 | 0.947 | 81.60 | 19.8 |
| 8.6 | 3.16 | 3.56 | 2.87 | -0.25 | -0.02 | 0.03 | 3.83 | 4.06 | 4.05 | -0.03 | 0.04 | 0.04 | 2.037 | 0.977 | 85.16 | 20.0 |
| 8.7 | 3.16 | 3.45 | 2.66 | -0.24 | -0.02 | 0.03 | 3.83 | 4.02 | 4.03 | -0.11 | -0.01 | 0.02 | 2.014 | 0.983 | 86.68 | 19.9 |
| 8.8 | 3.14 | 3.43 | 2.59 | -0.22 | 0.04 | 0.07 | 3.96 | 4.12 | 3.99 | -0.17 | -0.05 | 0.04 | 2.012 | 0.999 | 89.10 | 20.1 |
| 8.9 | 3.02 | 3.30 | 2.57 | -0.12 | 0.07 | 0.02 | 4.04 | 4.27 | 4.08 | -0.23 | 0.00 | 0.08 | 2.005 | 1.030 | 92.89 | 20.5 |
| 9.0 | 2.95 | 3.13 | 2.41 | -0.03 | 0.06 | 0.02 | 4.15 | 4.35 | 4.15 | -0.15 | 0.01 | 0.04 | 1.989 | 1.060 | 96.65 | 20.9 |
| 9.1 | 2.71 | 2.99 | 2.32 | -0.07 | 0.08 | 0.05 | 4.26 | 4.45 | 4.17 | -0.08 | 0.05 | 0.10 | 1.966 | 1.092 | 100.71 | 21.3 |
| 9.2 | 2.57 | 2.78 | 2.20 | -0.09 | 0.02 | -0.05 | 4.11 | 4.53 | 4.24 | -0.14 | 0.08 | 0.17 | 1.936 | 1.109 | 103.39 | 21.4 |
| 9.3 | 2.68 | 2.59 | 2.04 | 0.01 | -0.01 | -0.15 | 4.17 | 4.56 | 4.26 | -0.13 | 0.03 | 0.10 | 1.924 | 1.126 | 106.10 | 21.7 |
| 9.4 | 2.57 | 2.37 | 1.92 | -0.01 | 0.01 | -0.17 | 4.39 | 4.58 | 4.26 | -0.04 | -0.01 | 0.01 | 1.904 | 1.157 | 110.27 | 22.1 |
| 9.5 | 2.35 | 2.17 | 1.77 | -0.05 | 0.06 | -0.12 | 4.49 | 4.55 | 4.28 | -0.03 | 0.01 | -0.07 | 1.872 | 1.187 | 114.26 | 22.5 |
| 9.6 | 2.17 | 1.96 | 1.65 | -0.08 | 0.05 | -0.05 | 4.52 | 4.45 | 4.23 | -0.02 | 0.02 | -0.06 | 1.834 | 1.199 | 116.68 | 22.6 |
| 9.7 | 1.99 | 1.88 | 1.56 | -0.14 | 0.09 | -0.04 | 4.61 | 4.31 | 4.28 | -0.02 | 0.01 | -0.02 | 1.812 | 1.214 | 119.38 | 22.8 |
| 9.8 | 1.67 | 1.90 | 1.34 | -0.19 | 0.13 | -0.04 | 4.61 | 4.29 | 4.29 | -0.11 | 0.08 | -0.01 | 1.779 | 1.236 | 122.80 | 23.1 |
| 9.9 | 1.45 | 1.79 | 1.17 | -0.13 | 0.09 | -0.07 | 4.42 | 4.37 | 4.19 | -0.21 | 0.17 | 0.01 | 1.737 | 1.245 | 124.89 | 23.2 |
| 10.0 | 1.41 | 1.63 | 1.05 | -0.05 | 0.01 | -0.12 | 4.26 | 4.39 | 4.13 | -0.25 | 0.19 | -0.04 | 1.709 | 1.248 | 126.49 | 23.2 |
| 10.1 | 1.40 | 1.47 | 0.83 | 0.08 | -0.06 | -0.07 | 4.28 | 4.36 | 3.99 | -0.23 | 0.18 | -0.08 | 1.677 | 1.256 | 128.61 | 23.4 |
| 10.2 | 1.18 | 1.29 | 0.81 | 0.13 | -0.12 | -0.03 | 4.30 | 4.33 | 3.74 | -0.13 | 0.10 | -0.05 | 1.636 | 1.260 | 130.26 | 23.4 |
| 10.3 | 1.06 | 1.11 | 0.92 | 0.13 | -0.06 | -0.07 | 4.10 | 4.22 | 3.64 | -0.04 | 0.03 | -0.02 | 1.604 | 1.243 | 129.73 | 22.9 |
| 10.4 | 1.07 | 1.01 | 0.94 | 0.04 | -0.02 | -0.13 | 4.05 | 4.05 | 3.70 | 0.00 | 0.08 | -0.06 | 1.592 | 1.235 | 130.22 | 22.8 |
| 10.5 | 0.97 | 0.97 | 0.81 | 0.02 | -0.06 | -0.10 | 4.05 | 3.91 | 3.69 | -0.05 | 0.09 | -0.13 | 1.567 | 1.239 | 131.88 | 22.9 |
| 10.6 | 0.87 | 1.03 | 0.78 | 0.04 | -0.07 | -0.08 | 3.93 | 3.83 | 3.57 | -0.05 | 0.06 | -0.12 | 1.545 | 1.222 | 131.33 | 22.5 |
| 10.7 | 0.91 | 1.02 | 0.80 | 0.05 | -0.05 | -0.09 | 3.83 | 3.86 | 3.53 | -0.05 | 0.09 | -0.20 | 1.544 | 1.213 | 131.54 | 22.2 |
| 10.8 | 0.91 | 0.93 | 0.82 | 0.09 | -0.13 | 0.03 | 3.89 | 3.87 | 3.55 | -0.03 | 0.10 | -0.23 | 1.543 | 1.222 | 133.72 | 22.4 |
| 10.9 | 0.84 | 0.86 | 0.78 | 0.08 | -0.14 | 0.07 | 3.95 | 3.83 | 3.60 | 0.04 | 0.01 | -0.15 | 1.534 | 1.236 | 136.51 | 22.8 |
| 11.0 | 0.68 | 0.80 | 0.68 | 0.03 | -0.08 | 0.05 | 3.99 | 3.81 | 3.65 | 0.07 | 0.01 | -0.14 | 1.517 | 1.258 | 140.21 | 23.3 |
| 11.1 | 0.51 | 0.72 | 0.57 | -0.02 | -0.11 | 0.07 | 3.91 | 3.81 | 3.61 | 0.03 | 0.02 | -0.15 | 1.487 | 1.270 | 142.88 | 23.7 |
| 11.2 | 0.40 | 0.59 | 0.45 | 0.00 | -0.13 | 0.09 | 3.83 | 3.75 | 3.59 | 0.04 | -0.01 | -0.14 | 1.455 | 1.279 | 145.18 | 24.1 |
| 11.3 | 0.30 | 0.57 | 0.38 | -0.04 | -0.12 | 0.13 | 3.71 | 3.66 | 3.50 | 0.05 | -0.07 | -0.14 | 1.425 | 1.270 | 145.50 | 24.0 |
| 11.4 | 0.28 | 0.53 | 0.32 | -0.07 | -0.02 | 0.17 | 3.60 | 3.66 | 3.45 | 0.05 | -0.09 | -0.10 | 1.408 | 1.267 | 146.45 | 24.0 |
| 11.5 | 0.25 | 0.48 | 0.28 | -0.12 | -0.01 | 0.19 | 3.60 | 3.62 | 3.40 | -0.02 | 0.00 | -0.05 | 1.396 | 1.269 | 147.92 | 24.1 |
| 12.0 | -0.06 | 0.05 | 0.05 | 0.03 | -0.05 | 0.07 | 3.29 | 3.50 | 3.03 | -0.08 | -0.07 | 0.00 | 1.282 | 1.277 | 155.33 | 25.0 |
| 12.5 | -0.26 | -0.22 | -0.24 | 0.04 | -0.01 | 0.02 | 2.84 | 2.93 | 2.80 | 0.06 | -0.09 | 0.07 | 1.146 | 1.247 | 157.92 | 25.6 |
| 13.0 | -0.36 | -0.37 | -0.35 | 0.01 | 0.06 | 0.03 | 2.63 | 2.75 | 2.55 | 0.01 | -0.06 | 0.04 | 1.074 | 1.229 | 162.00 | 26.1 |
| 13.5 | -0.53 | -0.47 | -0.44 | -0.01 | 0.02 | 0.02 | 2.32 | 2.31 | 2.20 | -0.05 | 0.01 | -0.02 | 0.961 | 1.185 | 162.15 | 26.8 |
| 14.0 | -0.58 | -0.53 | -0.48 | -0.03 | 0.00 | 0.01 | 1.97 | 1.96 | 1.95 | 0.00 | 0.00 | -0.02 | 0.865 | 1.132 | 160.67 | 27.3 |
| 14.5 | -0.46 | -0.41 | -0.43 | -0.02 | -0.01 | -0.01 | 1.71 | 1.66 | 1.61 | 0.00 | -0.01 | 0.01 | 0.801 | 1.036 | 152.31 | 25.8 |
| 15.0 | -0.40 | -0.32 | -0.30 | -0.03 | 0.02 | 0.02 | 1.52 | 1.47 | 1.49 | -0.01 | -0.02 | 0.01 | 0.772 | 0.968 | 147.13 | 24.3 |
| 15.5 | -0.32 | -0.26 | -0.24 | 0.00 | 0.00 | 0.02 | 1.28 | 1.34 | 1.36 | -0.05 | 0.01 | -0.04 | 0.735 | 0.904 | 142.04 | 23.2 |
| 16.0 | -0.25 | -0.20 | -0.26 | -0.01 | 0.00 | 0.03 | 1.20 | 1.25 | 1.23 | 0.01 | -0.01 | 0.01 | 0.713 | 0.863 | 139.91 | 22.5 |
| 16.5 | -0.20 | -0.15 | -0.19 | -0.01 | -0.02 | 0.04 | 1.12 | 1.10 | 1.11 | -0.01 | 0.00 | 0.00 | 0.686 | 0.807 | 134.99 | 21.5 |
| 17.0 | -0.13 | -0.04 | -0.10 | -0.02 | 0.01 | 0.01 | 1.00 | 0.98 | 1.01 | -0.01 | 0.01 | -0.02 | 0.674 | 0.740 | 127.54 | 19.5 |
| 17.5 | -0.07 | -0.01 | -0.06 | -0.02 | 0.00 | 0.04 | 0.97 | 0.95 | 0.94 | 0.00 | -0.01 | -0.01 | 0.673 | 0.708 | 125.51 | 18.4 |
| 18.0 | -0.03 | 0.02 | -0.03 | -0.03 | -0.01 | 0.04 | 0.90 | 0.92 | 0.90 | 0.01 | 0.01 | 0.04 | 0.668 | 0.678 | 123.78 | 17.7 |
| 18.5 | -0.03 | 0.05 | -0.04 | -0.04 | 0.00 | 0.01 | 0.82 | 0.86 | 0.83 | -0.02 | 0.00 | 0.02 | 0.645 | 0.648 | 121.57 | 17.6 |
| 19.0 | 0.00 | 0.08 | 0.01 | -0.02 | -0.02 | 0.02 | 0.73 | 0.81 | 0.73 | -0.03 | 0.00 | 0.02 | 0.628 | 0.603 | 116.09 | 16.8 |
| 19.5 | 0.06 | 0.07 | 0.05 | 0.00 | -0.01 | 0.01 | 0.69 | 0.76 | 0.70 | -0.03 | 0.00 | 0.03 | 0.622 | 0.574 | 113.42 | 16.0 |
| 20.0 | 0.10 | 0.11 | 0.09 | 0.01 | -0.01 | 0.01 | 0.65 | 0.71 | 0.64 | -0.03 | -0.01 | 0.03 | 0.622 | 0.537 | 108.91 | 14.8 |
| 20.5 | 0.11 | 0.10 | 0.10 | 0.02 | -0.01 | -0.01 | 0.61 | 0.68 | 0.62 | -0.03 | 0.00 | 0.01 | 0.613 | 0.518 | 107.71 | 14.6 |
| 21.0 | 0.13 | 0.10 | 0.11 | 0.02 | 0.00 | 0.00 | 0.57 | 0.61 | 0.58 | 0.00 | 0.00 | 0.02 | 0.597 | 0.494 | 105.04 | 14.6 |
| 21.5 | 0.14 | 0.14 | 0.13 | 0.00 | -0.01 | 0.00 | 0.52 | 0.55 | 0.52 | 0.00 | -0.01 | 0.01 | 0.586 | 0.455 | 99.21 | 13.9 |
| 22.0 | 0.18 | 0.17 | 0.15 | 0.00 | -0.01 | 0.00 | 0.48 | 0.49 | 0.46 | 0.01 | 0.00 | 0.00 | 0.580 | 0.413 | 92.09 | 13.0 |
| 22.5 | 0.19 | 0.20 | 0.18 | -0.01 | 0.00 | 0.00 | 0.44 | 0.47 | 0.43 | 0.00 | -0.01 | 0.01 | 0.582 | 0.385 | 87.87 | 12.2 |
| 23.0 | 0.21 | 0.22 | 0.22 | -0.01 | 0.00 | 0.00 | 0.41 | 0.44 | 0.38 | -0.01 | -0.01 | 0.01 | 0.581 | 0.351 | 81.90 | 11.4 |
| 23.5 | 0.24 | 0.25 | 0.25 | 0.00 | 0.01 | 0.00 | 0.38 | 0.40 | 0.36 | -0.01 | -0.01 | 0.01 | 0.593 | 0.321 | 76.57 | 10.2 |
| 24.0 | 0.27 | 0.26 | 0.28 | 0.00 | 0.00 | 0.00 | 0.35 | 0.37 | 0.34 | -0.01 | 0.00 | 0.01 | 0.598 | 0.297 | 72.13 | 9.5 |
| 24.5 | 0.29 | 0.27 | 0.29 | 0.01 | 0.00 | -0.01 | 0.32 | 0.34 | 0.33 | 0.00 | -0.01 | 0.00 | 0.599 | 0.275 | 68.28 | 9.0 |

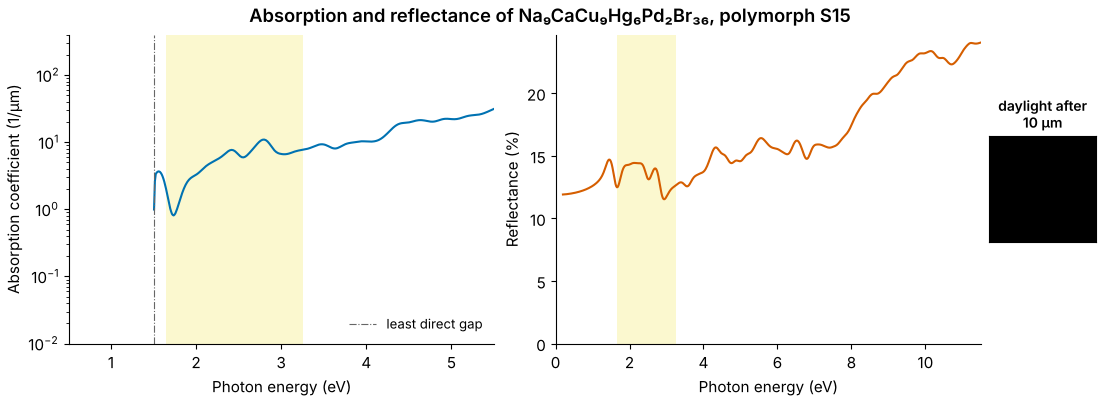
The absorption coefficient of the mean permittivity (left), and the reflectance face on as a mean over polarisations, smoothed by 0.05 eV (middle), moved up by 1.20 eV to HSE06's gap. Yellow marks the visible range. The square is the colour of daylight after 10 µm of the crystal, with no loss to reflection.

Daylight that has passed 10 µm of the crystal has the CIELAB coordinates L* 0, a* 0, b* 0, which is black. With no shift it has L* 0, a* 0, b* 0, which is black. Daylight and the eye are the CIE's standards, D65 and the observer of 1931.

These are the most prominent peaks of the mean ε₂ between bands below 12 eV, after smoothing by 0.1 eV. The shares are those of the transitions within 0.25 eV of each, by the shells on which they start and end.

| Energy (eV) | ε₂ | Largest shares |
| --- | --- | --- |
| 2.76 | 1.36 | Cu d → Br p 33%, Cu d → Hg s 18% and Cu d → Pd d 15% |
| 9.52 | 4.42 | Br p → Br p 13%, Br p → Hg p 9% and Br p → Br d 8% |

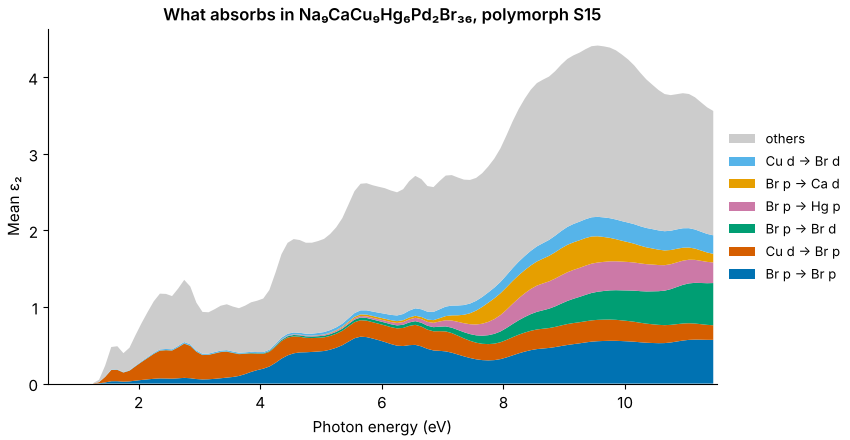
The mean ε₂, moved up by 1.20 eV to HSE06's gap, smoothed by 0.1 eV and split by the shells on which its transitions start and end. The shares are those at the coarser mesh's points, by the states' weights in the atoms' spheres.

#### Energy loss and films

A fast electron loses energy in proportion to −Im(1/ε), which peaks at a plasmon, where ε₁ passes through zero. A peak at which ε₁ stays far from zero comes from transitions between bands, and the main plasmon can lie above the range shown. Local fields, which are left out, move such peaks, and transitions above 30 eV count here only by their static part.

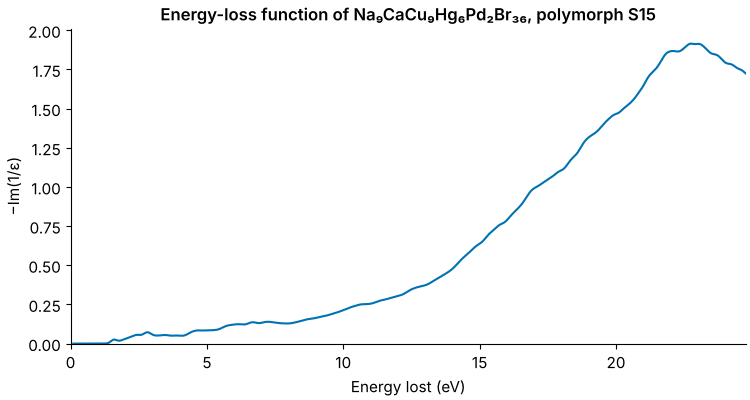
The loss function of the mean permittivity, as fast electrons would see it at small angles, moved up by 1.20 eV to HSE06's gap, smoothed by 0.1 eV.

A free-standing film of thickness d passes the share |(1 − r²) e^(iδ) / (1 − r² e^(2iδ))|² of the light, with r = (√ε − 1)/(√ε + 1) and δ = 2π √ε d/λ. The table gives it in %, for the mean permittivity.

| Wavelength (nm) | 50 nm | 200 nm | 1000 nm |
| --- | --- | --- | --- |
| 193 | 10.1 | 0.0 | 0.0 |
| 248 | 27.5 | 0.9 | 0.0 |
| 355 | 43.7 | 11.8 | 0.0 |
| 405 | 47.7 | 22.0 | 0.1 |
| 486 | 47.2 | 23.4 | 0.2 |
| 589 | 49.3 | 27.9 | 1.0 |
| 656 | 55.4 | 39.9 | 6.2 |
| 1064 | 80.8 | 80.8 | 100.0 |
| 1550 | 90.3 | 61.3 | 69.1 |
| 2500 | 96.1 | 68.4 | 66.9 |

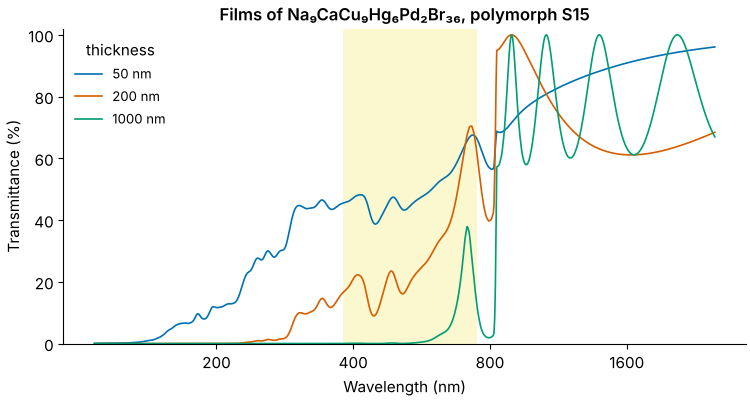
The transmittance of free-standing films of fine grains, with their interference fringes, moved up by 1.20 eV to HSE06's gap. Yellow marks the visible range.

#### Refractive index

Under the gap the principal indices are the roots of the tensor's eigenvalues, and the birefringence is the greatest less the least. The lattice's part, which lowers the index in the infrared, is left out.

| Wavelength (nm) | Least | Middle | Greatest | Mean | Birefringence |
| --- | --- | --- | --- | --- | --- |
| 1064 | 2.047 | 2.121 | 2.213 | 2.127 | 0.166 |
| 1550 | 2.006 | 2.084 | 2.149 | 2.080 | 0.143 |
| 2500 | 1.990 | 2.069 | 2.126 | 2.062 | 0.136 |
| 5000 | 1.984 | 2.063 | 2.117 | 2.054 | 0.133 |

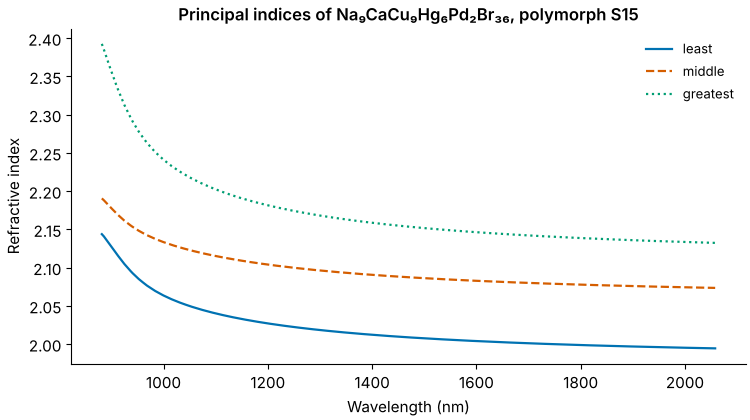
The three principal refractive indices where the crystal doesn't absorb by direct transitions, moved up by 1.20 eV to HSE06's gap. The lattice's part is left out.

Up to 1.13 eV the mean permittivity fits Sellmeier's form n² = 3.6397 + 0.5753 λ²/(λ² − 0.39500), with λ in µm, and misses by 5.6e-04 as a root mean square. From it come the group index, n − λ dn/dλ, and the dispersion of the group velocity, λ³/(2πc²) d²n/dλ². The lattice's part, which turns the dispersion negative in the infrared, is left out.

| Wavelength (nm) | Index | Group index | Dispersion (fs²/mm) |
| --- | --- | --- | --- |
| 1550 | 2.080 | 2.146 | 671 |
| 2500 | 2.062 | 2.083 | 290 |

#### Excitons

The gap is indirect, so this is the exciton between the two band edges, and not the one that light makes directly. The band structure's run gave the edges' curvatures along x, y and z, as inverse masses in units of the free electron's: 0.010, 0.042, 0.110 for holes and 0.073, 0.052, 0.010 for electrons. Their means are 0.054 and 0.045, so the reduced mass is μ = 1/(0.054 + 0.045) = 10.101. With the electronic permittivity ε = 4.21, the hydrogen model binds an exciton by 13.606 eV × μ/ε² = 7738 meV, at a radius of 0.529 Å × ε/μ = 0.2 Å. That radius is under 8 Å, the least at which the model is trusted here, so the number only says that the exciton is tightly bound.

#### As a solar absorber

A film of thickness d with a mirror behind it absorbs the share 1 − exp(−2αd) of each energy in the standard spectrum AM1.5G (ASTM G173, 1000 W/m²), which gives its short-circuit current J. Its dark current is taken as the emission of a perfect absorber with its gap of 1.5013 eV, without spin–orbit coupling, at 300 K: J₀ = 2πq (kT)³ (x² + 2x + 2) exp(−x)/(h³c²) = 5.74e-20 mA/cm², with q the electron's charge and x the gap over kT. So a weak edge lowers the current, and isn't allowed to raise the open-circuit voltage, V = kT ln(J/J₀ + 1)/q. The efficiency is the greatest power on the diode's curve, J × V × the fill factor, over the sunlight's. All the sunlight above the gap would give 28.9 mA/cm² and 32.1%, which is Shockley and Queisser's limit. Defects, reflection and transport are left out.

| Thickness (nm) | J (mA/cm²) | Share of the light above the gap (%) | V (V) | Fill factor | Efficiency (%) |
| --- | --- | --- | --- | --- | --- |
| 50 | 9.62 | 33 | 1.204 | 0.898 | 10.4 |
| 100 | 15.27 | 53 | 1.216 | 0.899 | 16.7 |
| 200 | 21.12 | 73 | 1.224 | 0.899 | 23.2 |
| 500 | 26.37 | 91 | 1.230 | 0.900 | 29.2 |
| 1000 | 28.11 | 97 | 1.232 | 0.900 | 31.1 |
| 2000 | 28.69 | 99 | 1.232 | 0.900 | 31.8 |
| 5000 | 28.78 | 99 | 1.232 | 0.900 | 31.9 |

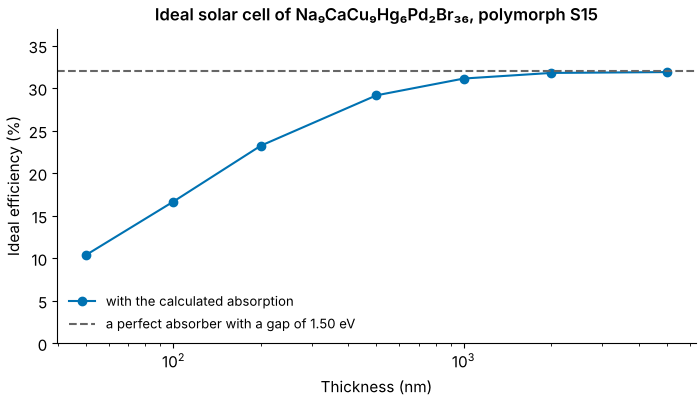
An ideal solar cell's efficiency against the film's thickness, with two passes of the light and a perfect absorber's dark current.

#### Error bars

Each value was found again from the coarser mesh's spectrum, and with the gap raised by its own error bar. Its error bar is the root of the sum of the two changes' squares. That covers the sampling of the Brillouin zone alone. The last column has each value with r²SCAN+rVV10's own gap, and so shows how much it hangs on the functional. Neither covers excitons, local fields or the lattice's motion.

|  | Finer mesh | Coarser mesh | Gap raised by its error bar | ± | With no shift |
| --- | --- | --- | --- | --- | --- |
| Mean electronic permittivity after the shift | 4.214 | 4.367 | 4.213 | 0.153 | 5.406 |
| Least principal permittivity | 3.927 | 4.147 | 3.926 | 0.220 | 4.938 |
| Greatest principal permittivity | 4.469 | 4.593 | 4.467 | 0.123 | 5.994 |
| Mean index at 1064 nm | 2.1269 | 2.1679 | 2.1260 | 0.0411 | – |
| Birefringence at 1064 nm without local fields | 0.1664 | 0.1523 | 0.1660 | 0.0141 | – |
| Energy at which absorption first reaches 1 per µm (eV) | 1.506 | 1.508 | 1.509 | 0.004 | 0.722 |
| Absorption 0.5 eV above the least direct gap (1/µm) | 3.32 | 4.33 | 3.32 | 1.01 | 1.27 |
| Absorption 1 eV above the least direct gap (1/µm) | 6.39 | 7.76 | 6.40 | 1.37 | 3.18 |
| Ideal solar efficiency of a 500 nm film (%) | 29.16 | 29.53 | 29.15 | 0.37 | 4.27 |
| Ideal solar efficiency of a 2 µm film (%) | 31.79 | 31.81 | 31.74 | 0.06 | 4.99 |
| Solar limit of a perfect absorber with the same gap (%) | 32.06 | 32.06 | 32.04 | 0.03 | 5.17 |
| Reflectance at 589 nm (%) | 14.46 | 17.34 | 14.46 | 2.87 | 13.81 |

The error bar of HSE06's gaps is the 0.0031 eV between its two meshes, and covers the mesh alone.

#### Limits

The shift rests on HSE06. Another hybrid can give another gap, which the error bars don't cover.

The exciton's radius is too small for the hydrogen model, so its binding is only a rough size.

Local fields differ between the axes, so they can change the birefringence by far more than its error bar here. A self-consistent response to a field includes them, and this spectrum doesn't.

Gaussians at a few k-points give the absorption just above the edge as separate bumps, and what they spill under the least direct gap is cut from ε₂ but kept in ε₁. So the onset and any thin film's efficiency are rough.

HSE06's gap may not have fully settled, since a run with more cycles gives a slightly different one. The error bars don't cover that.



Further known sources of error: the limited number of empty bands; the electrons' incomplete convergence.

## Carrier masses of Na9CaCu9Hg6Pd2Br36 (S15)

The bands are VASP's, in r²SCAN, with a Hubbard U where the polymorph has one.

The values are those of state S15, which stands for the polymorph.

### The bands

The cell, in Å, is the one relaxed in r²SCAN+rVV10, with 63 atoms. Tensors below are in its Cartesian frame, directions in square brackets are the nearest short multiples of its vectors, within 8°, and k-points are fractions of its reciprocal vectors.

```
   11.9839     0.0013     0.0010
   -4.4930    11.6079     0.0001
   -3.6008    -5.5254    12.3440
```

The density was found in r²SCAN without spin–orbit coupling, in VASP, with plane waves to 500 eV on a 3×3×2 mesh. rVV10, which serves the forces, is left out.

VASP printed these iterations, with the energy, its change and the residuals:

```
       N       E                     dE             d eps       ncg     rms          rms(c)
DAV:   1    -0.101636675938E+04   -0.10164E+04   -0.19426E+01  9600   0.191E+01    0.232E+01
DAV:   2    -0.103748034007E+04   -0.21114E+02   -0.50797E+02 10110   0.625E+01    0.699E+01
DAV:   3    -0.102686350211E+04    0.10617E+02   -0.37043E+01 10740   0.152E+01    0.328E+01
DAV:   4    -0.101750896354E+04    0.93545E+01   -0.17039E+01  9900   0.204E+01    0.123E+01
DAV:   5    -0.101576498833E+04    0.17440E+01   -0.90006E+00 10245   0.145E+01    0.752E+00
DAV:   6    -0.101528866989E+04    0.47632E+00   -0.32202E+00 12915   0.759E+00    0.505E+00
DAV:   7    -0.101487590473E+04    0.41277E+00   -0.55525E-01 12225   0.553E+00    0.371E+00
DAV:   8    -0.101462572307E+04    0.25018E+00   -0.40319E-01 12900   0.428E+00    0.250E+00
DAV:   9    -0.101451472479E+04    0.11100E+00   -0.21614E-01 12660   0.288E+00    0.155E+00
DAV:  10    -0.101445573734E+04    0.58987E-01   -0.12186E-01 12630   0.249E+00    0.713E-01
DAV:  11    -0.101445045810E+04    0.52792E-02   -0.73586E-02 12495   0.964E-01    0.367E-01
DAV:  12    -0.101444749436E+04    0.29637E-02   -0.94992E-03  9405   0.461E-01    0.232E-01
DAV:  13    -0.101444698589E+04    0.50847E-03   -0.66007E-03 10350   0.311E-01    0.131E-01
DAV:  14    -0.101444709902E+04   -0.11313E-03   -0.24350E-03  7995   0.212E-01    0.162E-01
DAV:  15    -0.101444708658E+04    0.12439E-04   -0.34012E-04  5835   0.854E-02    0.107E-01
DAV:  16    -0.101444696441E+04    0.12217E-03   -0.35466E-04  6285   0.110E-01    0.576E-02
DAV:  17    -0.101444695421E+04    0.10202E-04   -0.18231E-04  5040   0.730E-02    0.337E-02
DAV:  18    -0.101444694088E+04    0.13327E-04   -0.55081E-05  4500   0.323E-02    0.265E-02
DAV:  19    -0.101444694501E+04   -0.41312E-05   -0.33134E-05  4500   0.240E-02
   1 F= -.10144469E+04 E0= -.10144469E+04  d E =-.131690E-11
```

Transport needs the bands' slopes within a few kT of each edge, which a uniform mesh smooths over where a valley is narrow. So the levels were found on a 4×4×4 mesh. No band bends sharply enough near an edge to need a finer spacing there. The mesh has 36 distinct k-points. 30 valence and 5 conduction bands come within 1.2 eV of the edges, and BoltzTraP2 fitted each by a Fourier series that reaches 91 Å in real space. The density, the levels and the fit took 7251 s on 60 CPUs (Intel Xeon).

These are the levels in eV that VASP returned at those k-points, beginning with the nearest to either edge. V1 is the highest valence level and C1 the lowest conduction level.

| k | V3 | V2 | V1 | C1 | C2 | C3 |
| --- | --- | --- | --- | --- | --- | --- |
| (0.5, 0.5, 0) | 1.3356 | 1.3975 | 1.6293 | 1.9472 | 2.0054 | 2.5702 |
| (0, 0.5, 0.5) | 1.3359 | 1.4013 | 1.6202 | 1.9217 | 1.9801 | 2.5681 |
| (0, 0.5, 0.25) | 1.3346 | 1.4018 | 1.6220 | 1.9222 | 1.9823 | 2.5673 |
| (0, 0.5, 0) | 1.3333 | 1.4020 | 1.6236 | 1.9225 | 1.9830 | 2.5868 |
| (0.25, 0.25, 0.5) | 1.3404 | 1.4053 | 1.6189 | 1.9226 | 1.9851 | 2.5370 |
| (0.25, 0.5, 0.25) | 1.3367 | 1.3995 | 1.6266 | 1.9335 | 1.9915 | 2.5629 |
| (0.25, 0.5, 0) | 1.3344 | 1.3993 | 1.6263 | 1.9350 | 1.9938 | 2.5641 |
| (0, 0.25, −0.25) | 1.3396 | 1.4027 | 1.6203 | 1.9236 | 1.9803 | 2.4235 |
| (0.5, 0, 0.5) | 1.3485 | 1.4115 | 1.6173 | 1.9236 | 1.9882 | 2.5253 |
| (0.5, 0.25, 0) | 1.3396 | 1.4006 | 1.6257 | 1.9455 | 2.0034 | 2.5537 |
| (0, 0.25, 0) | 1.3376 | 1.4041 | 1.6223 | 1.9239 | 1.9817 | 2.4262 |
| (0.25, 0.25, −0.25) | 1.3362 | 1.4017 | 1.6196 | 1.9240 | 1.9848 | 2.5140 |
| (0.25, −0.25, 0) | 1.3402 | 1.4010 | 1.6252 | 1.9361 | 1.9927 | 2.4221 |
| (0.25, 0, −0.25) | 1.3397 | 1.4099 | 1.6165 | 1.9243 | 1.9837 | 2.4165 |
| (0, 0, 0) | 1.3383 | 1.4073 | 1.6197 | 1.9251 | 1.9805 | 2.2994 |
| (0, 0.25, 0.5) | 1.3380 | 1.4028 | 1.6131 | 1.9257 | 1.9788 | 2.5285 |
| (0.5, 0.25, 0.25) | 1.3409 | 1.4038 | 1.6237 | 1.9351 | 1.9940 | 2.5365 |
| (0, 0.25, 0.25) | 1.3356 | 1.4043 | 1.6154 | 1.9259 | 1.9813 | 2.5329 |
| (0.25, 0.5, 0.5) | 1.3350 | 1.3973 | 1.6183 | 1.9264 | 1.9848 | 2.5888 |
| (0.25, 0.25, 0) | 1.3374 | 1.4020 | 1.6229 | 1.9330 | 1.9919 | 2.5593 |
| (0.25, 0.25, 0.25) | 1.3410 | 1.4057 | 1.6228 | 1.9331 | 1.9908 | 2.5785 |
| (0.5, 0.5, 0.25) | 1.3347 | 1.3950 | 1.6224 | 1.9404 | 1.9956 | 2.5883 |
| (0, 0, 0.25) | 1.3408 | 1.4075 | 1.6128 | 1.9273 | 1.9792 | 2.3967 |
| (0.5, 0, 0) | 1.3363 | 1.4048 | 1.6221 | 1.9440 | 2.0016 | 2.5504 |
| (0.25, 0, 0.5) | 1.3459 | 1.4106 | 1.6122 | 1.9283 | 1.9830 | 2.5094 |
| (0.25, 0, 0) | 1.3354 | 1.4052 | 1.6210 | 1.9341 | 1.9911 | 2.4271 |
| (0.25, 0.5, −0.25) | 1.3332 | 1.3971 | 1.6179 | 1.9289 | 1.9858 | 2.5975 |
| (0.5, 0.25, 0.5) | 1.3389 | 1.4002 | 1.6175 | 1.9289 | 1.9866 | 2.5635 |
| (0.25, −0.25, 0.25) | 1.3407 | 1.3970 | 1.6203 | 1.9380 | 1.9911 | 2.4958 |
| (0.5, 0, 0.25) | 1.3419 | 1.4082 | 1.6201 | 1.9350 | 1.9932 | 2.5369 |
| (0.25, −0.25, −0.25) | 1.3360 | 1.4025 | 1.6163 | 1.9296 | 1.9840 | 2.4824 |
| (0.5, 0.25, −0.25) | 1.3373 | 1.3969 | 1.6195 | 1.9401 | 1.9945 | 2.5803 |
| (0, 0, 0.5) | 1.3428 | 1.4079 | 1.6069 | 1.9300 | 1.9778 | 2.5028 |
| (0.25, −0.25, 0.5) | 1.3364 | 1.3988 | 1.6120 | 1.9324 | 1.9821 | 2.5558 |
| (0.25, 0, 0.25) | 1.3418 | 1.4058 | 1.6169 | 1.9377 | 1.9907 | 2.5200 |
| (0.5, 0.5, 0.5) | 1.3335 | 1.3928 | 1.6163 | 1.9346 | 1.9851 | 2.6081 |

BoltzTraP2 returned 1.6293 eV for the valence band's top and 1.9201 eV for the conduction band's bottom. Their difference is a gap of 0.291 eV, against 0.302 eV in the run that relaxed the cell, which had rVV10 and other settings. A semilocal gap is too narrow, and a hybrid functional widens it by mixing in exact exchange. In separate runs in our DFT code, the dielectric-dependent hybrid of r²SCAN made this state's gap 1.618 eV wider than r²SCAN did, so for transport the two sides were moved that much further apart. That matters only for carriers that heat excites across it, and leaves the masses as they are.

A series can swing between its points, so 40 further k-points beside the edges were calculated and kept out of the fit:

| k | V1 calculated | V1 fitted | C1 calculated | C1 fitted |
| --- | --- | --- | --- | --- |
| (0.007, 0.232, −0.011) | 1.6222 | 1.6222 | 1.9240 | 1.9239 |
| (−0.039, 0.237, 0.028) | 1.6218 | 1.6218 | 1.9248 | 1.9248 |
| (−0.024, 0.298, −0.071) | 1.6239 | 1.6238 | 1.9240 | 1.9238 |
| (−0.102, 0.338, 0.057) | 1.6225 | 1.6225 | 1.9259 | 1.9260 |
| (0.007, 0.482, −0.011) | 1.6236 | 1.6236 | 1.9225 | 1.9225 |
| (−0.039, 0.487, 0.028) | 1.6235 | 1.6234 | 1.9228 | 1.9228 |
| (−0.024, −0.452, −0.071) | 1.6233 | 1.6233 | 1.9229 | 1.9230 |
| (−0.102, −0.412, 0.057) | 1.6231 | 1.6230 | 1.9238 | 1.9238 |
| (0.007, 0.482, 0.239) | 1.6220 | 1.6220 | 1.9225 | 1.9225 |
| (−0.039, 0.487, 0.278) | 1.6204 | 1.6205 | 1.9218 | 1.9218 |
| (−0.024, −0.452, 0.179) | 1.6228 | 1.6228 | 1.9219 | 1.9218 |
| (−0.102, −0.412, 0.307) | 1.6203 | 1.6204 | 1.9206 | 1.9206 |
| (0.007, 0.482, 0.489) | 1.6202 | 1.6202 | 1.9218 | 1.9217 |
| (−0.039, 0.487, −0.472) | 1.6203 | 1.6203 | 1.9220 | 1.9220 |
| (−0.024, −0.452, 0.429) | 1.6203 | 1.6203 | 1.9215 | 1.9214 |
| (−0.102, −0.412, −0.443) | 1.6206 | 1.6206 | 1.9230 | 1.9228 |
| (0.257, 0.232, 0.489) | 1.6187 | 1.6187 | 1.9231 | 1.9231 |
| (0.211, 0.237, −0.472) | 1.6178 | 1.6179 | 1.9220 | 1.9219 |
| (0.226, 0.298, 0.429) | 1.6205 | 1.6205 | 1.9251 | 1.9248 |
| (0.148, 0.338, −0.443) | 1.6193 | 1.6193 | 1.9209 | 1.9209 |
| (0.257, 0.482, −0.011) | 1.6259 | 1.6260 | 1.9352 | 1.9352 |
| (0.211, 0.487, 0.028) | 1.6262 | 1.6262 | 1.9322 | 1.9323 |
| (0.226, −0.452, −0.071) | 1.6238 | 1.6238 | 1.9321 | 1.9322 |
| (0.148, −0.412, 0.057) | 1.6262 | 1.6261 | 1.9291 | 1.9291 |
| (0.257, 0.482, 0.239) | 1.6270 | 1.6270 | 1.9339 | 1.9339 |
| (0.211, 0.487, 0.278) | 1.6258 | 1.6257 | 1.9305 | 1.9305 |
| (0.226, −0.452, 0.179) | 1.6276 | 1.6275 | 1.9342 | 1.9342 |
| (0.148, −0.412, 0.307) | 1.6234 | 1.6233 | 1.9282 | 1.9283 |
| (0.257, −0.268, −0.011) | 1.6254 | 1.6254 | 1.9363 | 1.9363 |
| (0.211, −0.263, 0.028) | 1.6253 | 1.6252 | 1.9342 | 1.9342 |
| (0.226, −0.202, −0.071) | 1.6226 | 1.6226 | 1.9321 | 1.9322 |
| (0.148, −0.162, 0.057) | 1.6226 | 1.6224 | 1.9309 | 1.9307 |
| (−0.493, 0.232, −0.011) | 1.6251 | 1.6252 | 1.9455 | 1.9455 |
| (0.461, 0.237, 0.028) | 1.6255 | 1.6255 | 1.9445 | 1.9445 |
| (0.476, 0.298, −0.071) | 1.6249 | 1.6250 | 1.9455 | 1.9454 |
| (0.398, 0.338, 0.057) | 1.6275 | 1.6274 | 1.9432 | 1.9432 |
| (−0.493, 0.482, −0.011) | 1.6292 | 1.6293 | 1.9472 | 1.9472 |
| (0.461, 0.487, 0.028) | 1.6293 | 1.6293 | 1.9468 | 1.9467 |
| (0.476, −0.452, −0.071) | 1.6285 | 1.6285 | 1.9459 | 1.9459 |
| (0.398, −0.412, 0.057) | 1.6286 | 1.6287 | 1.9454 | 1.9453 |

Over all the bands, weighted by how near each level is to its edge, the root mean square miss is 0.2 meV. The series overshoots the calculated edges by 2 meV at most.

### Valleys and band edges

A valley is a minimum of a band's distance from the gap. Minima with a barrier of under 15 meV between them count as one valley, which is placed at a point of symmetry if it holds one, and its depth is that of its lowest point. These lie within 0.3 eV of their edge. Copies are those that symmetry makes, less any that are joined in that way, and more copies or bands hold more carriers at the same energy.

| Carriers | k | Depth (eV) | Copies | Bands |
| --- | --- | --- | --- | --- |
| holes | (0.5, 0.5, 0) | 0.000 | 1 | 1 |
| holes | (0.5, 0, 0.5) | 0.218 | 1 | 1 |
| holes | (0.5, 0, 0.5) | 0.281 | 1 | 1 |
| electrons | (0, 0.5, 0.5) | 0.000 | 1 | 1 |
| electrons | (0, 0, 0.5) | 0.058 | 1 | 1 |

The highest valence band is 0.02 eV wide among the calculated points, and the lowest conduction band 0.03 eV.

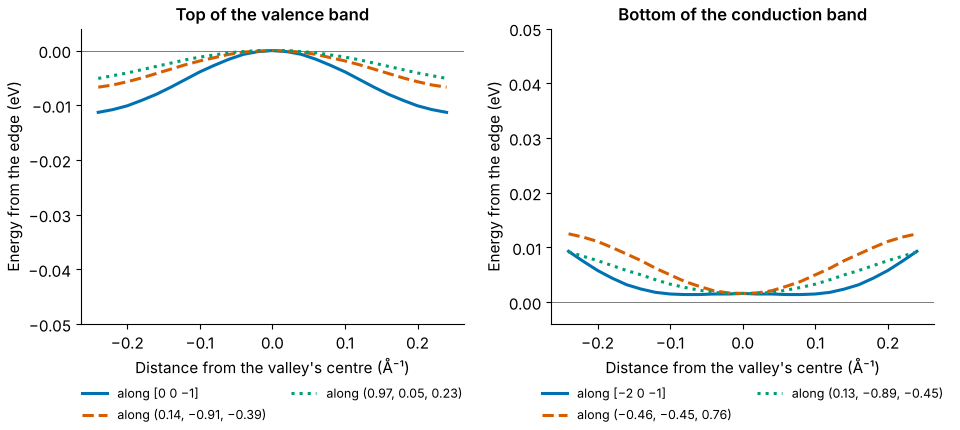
The interpolated bands of Na9CaCu9Hg6Pd2Br36 (S15) near each edge, in r²SCAN, along the three principal axes of that side's conductivity. Thick lines are the band at the edge, and thin ones any of the next three that come into view. The two panels have their own scales.

The band at the holes' edge, in eV from that edge, through k = (0.5, 0.5, 0):

| Distance (Å⁻¹) | Along [0 0 −1] | Along (0.14, −0.91, −0.39) | Along (0.97, 0.05, 0.23) |
| --- | --- | --- | --- |
| −0.24 | −0.0113 | −0.0067 | −0.0051 |
| −0.22 | −0.0108 | −0.0063 | −0.0046 |
| −0.20 | −0.0101 | −0.0057 | −0.0041 |
| −0.18 | −0.0091 | −0.0050 | −0.0035 |
| −0.16 | −0.0080 | −0.0042 | −0.0029 |
| −0.14 | −0.0067 | −0.0034 | −0.0023 |
| −0.12 | −0.0053 | −0.0026 | −0.0017 |
| −0.10 | −0.0039 | −0.0019 | −0.0012 |
| −0.08 | −0.0027 | −0.0013 | −0.0008 |
| −0.06 | −0.0016 | −0.0007 | −0.0004 |
| −0.04 | −0.0007 | −0.0003 | −0.0002 |
| −0.02 | −0.0002 | −0.0001 | 0.0000 |
| 0.00 | 0.0000 | 0.0000 | 0.0000 |
| 0.02 | −0.0002 | −0.0001 | 0.0000 |
| 0.04 | −0.0007 | −0.0003 | −0.0002 |
| 0.06 | −0.0016 | −0.0007 | −0.0004 |
| 0.08 | −0.0027 | −0.0013 | −0.0008 |
| 0.10 | −0.0039 | −0.0019 | −0.0012 |
| 0.12 | −0.0053 | −0.0026 | −0.0017 |
| 0.14 | −0.0067 | −0.0034 | −0.0023 |
| 0.16 | −0.0080 | −0.0042 | −0.0029 |
| 0.18 | −0.0091 | −0.0050 | −0.0035 |
| 0.20 | −0.0101 | −0.0057 | −0.0041 |
| 0.22 | −0.0108 | −0.0063 | −0.0046 |
| 0.24 | −0.0113 | −0.0067 | −0.0051 |

Its rise is its mean move away from the gap at ±0.04 Å⁻¹, and a parabola has m/mₑ = 3.81 eV Å² × k² over that rise. These masses are the fitted series' at this one point, and the next section's average over all the warm carriers.

| Along | Rise (meV) | Mass (mₑ) |
| --- | --- | --- |
| [0 0 −1] | 0.70 | 8.7 |
| (0.14, −0.91, −0.39) | 0.30 | 20 |
| (0.97, 0.05, 0.23) | 0.20 | flat |

The band at the electrons' edge, in eV from that edge, through k = (0, 0.5, 0.5):

| Distance (Å⁻¹) | Along [−2 0 −1] | Along (−0.46, −0.45, 0.76) | Along (0.13, −0.89, −0.45) |
| --- | --- | --- | --- |
| −0.24 | 0.0093 | 0.0125 | 0.0092 |
| −0.22 | 0.0075 | 0.0119 | 0.0084 |
| −0.20 | 0.0058 | 0.0111 | 0.0076 |
| −0.18 | 0.0044 | 0.0100 | 0.0067 |
| −0.16 | 0.0032 | 0.0088 | 0.0058 |
| −0.14 | 0.0024 | 0.0076 | 0.0050 |
| −0.12 | 0.0018 | 0.0062 | 0.0041 |
| −0.10 | 0.0015 | 0.0050 | 0.0033 |
| −0.08 | 0.0014 | 0.0038 | 0.0027 |
| −0.06 | 0.0014 | 0.0029 | 0.0022 |
| −0.04 | 0.0015 | 0.0021 | 0.0018 |
| −0.02 | 0.0015 | 0.0017 | 0.0016 |
| 0.00 | 0.0016 | 0.0016 | 0.0016 |
| 0.02 | 0.0015 | 0.0017 | 0.0016 |
| 0.04 | 0.0015 | 0.0021 | 0.0018 |
| 0.06 | 0.0014 | 0.0029 | 0.0022 |
| 0.08 | 0.0014 | 0.0038 | 0.0027 |
| 0.10 | 0.0015 | 0.0050 | 0.0033 |
| 0.12 | 0.0018 | 0.0062 | 0.0041 |
| 0.14 | 0.0024 | 0.0076 | 0.0050 |
| 0.16 | 0.0032 | 0.0088 | 0.0058 |
| 0.18 | 0.0044 | 0.0100 | 0.0067 |
| 0.20 | 0.0058 | 0.0111 | 0.0076 |
| 0.22 | 0.0075 | 0.0119 | 0.0084 |
| 0.24 | 0.0093 | 0.0125 | 0.0092 |

Its rises and masses are found in the same way.

| Along | Rise (meV) | Mass (mₑ) |
| --- | --- | --- |
| [−2 0 −1] | −0.10 | flat |
| (−0.46, −0.45, 0.76) | 0.50 | 12 |
| (0.13, −0.89, −0.45) | 0.20 | flat |

### Effective masses

The mass that counts for conduction averages over every valley and band that the carriers occupy. With one time τ between collisions, σ = ne²τ/m, so the calculated σ/τ and n give the tensor 1/m without any knowledge of τ.

For holes at 300 K, BoltzTraP2 returned these densities and conductivities, with σ/τ in 10¹⁶ S/(m s):

| Fermi level into the band (eV) | Holes per cm³ | xx | xy | xz | yy | yz | zz |
| --- | --- | --- | --- | --- | --- | --- | --- |
| −0.290 | 1.09×10¹⁶ | 0.0001 | 0.0000 | 0.0000 | 0.0002 | −0.0001 | 0.0003 |
| −0.270 | 2.36×10¹⁶ | 0.0002 | 0.0000 | −0.0001 | 0.0004 | −0.0002 | 0.0006 |
| −0.250 | 5.12×10¹⁶ | 0.0005 | 0.0001 | −0.0002 | 0.0008 | −0.0004 | 0.0014 |
| −0.230 | 1.11×10¹⁷ | 0.0010 | 0.0001 | −0.0005 | 0.0017 | −0.0008 | 0.0030 |
| −0.210 | 2.41×10¹⁷ | 0.0023 | 0.0003 | −0.0010 | 0.0036 | −0.0017 | 0.0065 |
| −0.190 | 5.21×10¹⁷ | 0.0049 | 0.0007 | −0.0021 | 0.0078 | −0.0036 | 0.0140 |
| −0.170 | 1.13×10¹⁸ | 0.0106 | 0.0015 | −0.0046 | 0.0170 | −0.0079 | 0.0304 |
| −0.150 | 2.45×10¹⁸ | 0.0229 | 0.0033 | −0.0100 | 0.0367 | −0.0170 | 0.0657 |
| −0.130 | 5.29×10¹⁸ | 0.0494 | 0.0071 | −0.0215 | 0.0792 | −0.0367 | 0.1417 |
| −0.110 | 1.14×10¹⁹ | 0.1061 | 0.0153 | −0.0462 | 0.1698 | −0.0788 | 0.3038 |
| −0.090 | 2.44×10¹⁹ | 0.2249 | 0.0327 | −0.0981 | 0.3599 | −0.1670 | 0.6436 |
| −0.070 | 5.16×10¹⁹ | 0.4652 | 0.0684 | −0.2036 | 0.7438 | −0.3447 | 1.3285 |

Between those rows, the 1.0×10¹⁷ holes per cm³ of a net doping of 10¹⁷ have this σ/τ, in the same unit:

```
    0.000939     0.000135    -0.000408
    0.000135     0.001503    -0.000698
   -0.000408    -0.000698     0.002692
```

Dividing by ne²/mₑ = 0.2818, also in that unit, gives 1/m in 1/mₑ:

```
    0.00333     0.00048    -0.00145
    0.00048     0.00534    -0.00248
   -0.00145    -0.00248     0.00955
```

Its principal masses are over 30 along [0 0 1], over 30 along (−0.14, 0.91, 0.39) and over 30 along (0.97, 0.05, 0.23). The conductivity mass of grains side by side is their harmonic mean, 165 mₑ, which says only that the band is flat and its carriers are localised. The Fermi level lies 0.233 eV from the edge, inside the gap, where one parabolic band of free electrons would hold 3.09×10¹⁵ per cm³. The density-of-states mass is therefore (1.00×10¹⁷/3.09×10¹⁵)^(2/3) = 10.1 mₑ.

With four different tenths of the k-points left out of the fit, though never the two at the edges, the conductivity mass is 165.1, 168.7, 165.4 and 167.1. Its largest change, 4.1 mₑ, is taken as the error from the sampling.

For electrons at 300 K, BoltzTraP2 returned these densities and conductivities, with σ/τ in 10¹⁶ S/(m s):

| Fermi level into the band (eV) | Electrons per cm³ | xx | xy | xz | yy | yz | zz |
| --- | --- | --- | --- | --- | --- | --- | --- |
| −0.289 | 1.23×10¹⁶ | 0.0006 | 0.0000 | 0.0001 | 0.0002 | −0.0002 | 0.0004 |
| −0.269 | 2.66×10¹⁶ | 0.0014 | 0.0000 | 0.0003 | 0.0004 | −0.0003 | 0.0010 |
| −0.249 | 5.77×10¹⁶ | 0.0031 | 0.0001 | 0.0006 | 0.0009 | −0.0007 | 0.0021 |
| −0.229 | 1.25×10¹⁷ | 0.0066 | 0.0002 | 0.0013 | 0.0019 | −0.0016 | 0.0045 |
| −0.209 | 2.71×10¹⁷ | 0.0143 | 0.0004 | 0.0028 | 0.0040 | −0.0034 | 0.0098 |
| −0.189 | 5.87×10¹⁷ | 0.0310 | 0.0009 | 0.0060 | 0.0087 | −0.0073 | 0.0212 |
| −0.169 | 1.27×10¹⁸ | 0.0672 | 0.0019 | 0.0130 | 0.0189 | −0.0158 | 0.0458 |
| −0.149 | 2.75×10¹⁸ | 0.1455 | 0.0040 | 0.0281 | 0.0409 | −0.0342 | 0.0991 |
| −0.129 | 5.95×10¹⁸ | 0.3139 | 0.0087 | 0.0607 | 0.0881 | −0.0737 | 0.2139 |
| −0.109 | 1.28×10¹⁹ | 0.6741 | 0.0185 | 0.1302 | 0.1891 | −0.1585 | 0.4593 |
| −0.089 | 2.75×10¹⁹ | 1.4320 | 0.0389 | 0.2761 | 0.4010 | −0.3372 | 0.9758 |
| −0.069 | 5.83×10¹⁹ | 2.9739 | 0.0790 | 0.5708 | 0.8299 | −0.7027 | 2.0263 |

Between those rows, the 1.0×10¹⁷ electrons per cm³ of a net doping of 10¹⁷ have this σ/τ, in the same unit:

```
    0.005291     0.000147     0.001024
    0.000147     0.001486    -0.001242
    0.001024    -0.001242     0.003605
```

Dividing by ne²/mₑ = 0.2818, also in that unit, gives 1/m in 1/mₑ:

```
    0.01878     0.00052     0.00363
    0.00052     0.00527    -0.00441
    0.00363    -0.00441     0.01279
```

Its principal masses are over 30 along [2 0 1], over 30 along (−0.46, −0.45, 0.76) and over 30 along (−0.13, 0.89, 0.45). The conductivity mass of grains side by side is their harmonic mean, 81.4 mₑ, which says only that the band is flat and its carriers are localised. The Fermi level lies 0.235 eV from the edge, inside the gap, where one parabolic band of free electrons would hold 2.87×10¹⁵ per cm³. The density-of-states mass is therefore (1.00×10¹⁷/2.87×10¹⁵)^(2/3) = 10.7 mₑ.

With four different tenths of the k-points left out of the fit, though never the two at the edges, the conductivity mass is 82.02, 81.86, 84.81 and 82.51. Its largest change, 3.4 mₑ, is taken as the error from the sampling. BoltzTraP2's four fits and sums, for both carriers, took 6 s on 4 CPUs (Intel Xeon).

Hotter carriers reach further from the edge, where a band is no longer a parabola and other valleys begin:

| Carriers | T (K) | Lightest | Middle | Heaviest | Conductivity mass | Density-of-states mass |
| --- | --- | --- | --- | --- | --- | --- |
| holes | 300 | over 30 | over 30 | over 30 | over 30 | 10.1 |
| holes | 600 | over 30 | over 30 | over 30 | over 30 | 5.79 |
| holes | 900 | over 30 | over 30 | over 30 | over 30 | 4.26 |
| electrons | 300 | over 30 | over 30 | over 30 | over 30 | 10.7 |
| electrons | 600 | over 30 | over 30 | over 30 | over 30 | 6.83 |
| electrons | 900 | over 30 | over 30 | over 30 | over 30 | 5.10 |

### The undoped crystal

A band holds carriers as N = 2(m kT/2πħ²)^(3/2) levels at its edge would, with m the density-of-states mass above. Heat then excites nᵢ = √(N_c N_v) exp(−E_g/2kT) of each kind. The gap is 0.291 + 1.618 = 1.909 eV, with the correction from the dielectric-dependent hybrid of r²SCAN, and is kept at its value for atoms at rest. Hybrids differ in how much exact exchange they mix in, and so in the gap. In the calculation of this polymorph's optics, HSE06 widens it by 1.501 − 0.302 = 1.199 eV. That would multiply nᵢ at 300 K by exp((1.618 − 1.199) eV/2kT), which is about 3300, and shows how uncertain nᵢ is.

| T (K) | N_c (per cm³) | N_v (per cm³) | E_g/2kT | nᵢ (per cm³) | Fermi level above the valence top (eV) |
| --- | --- | --- | --- | --- | --- |
| 300 | 8.73×10²⁰ | 8.11×10²⁰ | 36.92 | 77900 | 0.953 |
| 600 | 1.27×10²¹ | 9.89×10²⁰ | 18.46 | 1.08×10¹³ | 0.948 |
| 900 | 1.50×10²¹ | 1.15×10²¹ | 12.31 | 5.94×10¹⁵ | 0.944 |

### Limits

A mass's error bar is its largest change when a tenth of the k-points is left out of the fit. That covers the sampling alone, and not the functional or the model. Spin–orbit coupling is left out of S15, though heavy elements make up much of a band edge in the run that relaxed the cell, so that side's mass is uncertain. No Boltzmann mobility is given. The least direct gap is under 0.5 eV in the r²SCAN+rVV10 run that relaxed the cell, so the lightest mass is probably too small. Whether the crystal can be doped is a question for its defects.

## Thermoelectric transport in Na9CaCu9Hg6Pd2Br36 (S15)

The bands are VASP's, in r²SCAN, with a Hubbard U where the polymorph has one.

The values are those of state S15, which stands for the polymorph. The bands, and any rates of scattering, are those of the calculation of the carriers.

### From the bands alone

The Seebeck coefficient S is the mean entropy that a carrier takes with it, over its charge. It depends on how the time between collisions changes with energy, and not on its size, so with few carriers, all of one kind, the bands nearly settle it. Rigid bands are filled to each doping. Two simple models show how much it hangs on the scattering: one time for all carriers, and a rate in proportion to the density of states, as sound waves give. σ/τ is the conductivity for each second of that one time. A mean S is tr(σS)/tr σ, in which each direction counts by its conductivity, so off-diagonal terms can put it outside the three entries shown. The second model's rate can turn the sign of S, which is that model's doing and no prediction. Where heat excites about as many carriers as the doping gives, electrons and holes cancel in S, which then hangs on the gap and on the ratio of their times.

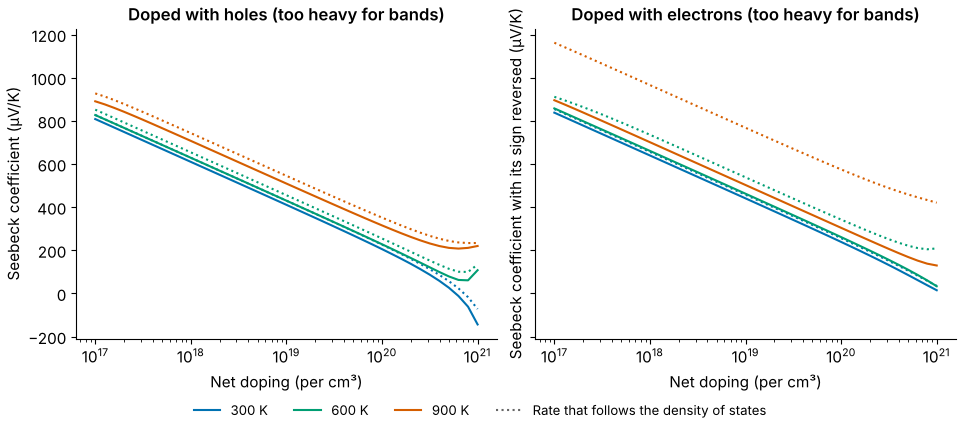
The Seebeck coefficient of Na9CaCu9Hg6Pd2Br36 (S15) from its bands alone, for grains side by side. Solid lines give every carrier the same time between collisions, and dotted ones a rate of scattering in proportion to the density of states. Where the carriers are too heavy for bands, the values are only formal.

With holes, which are too heavy for band transport, so that these are formal values, BoltzTraP2's sums give the following, with S in μV/K:

| T (K) | Net doping per cm³ | Fermi level into the band (eV) | S xx | S yy | S zz | Mean S | Mean S in the second model | σ/τ (S/(m s)) |
| --- | --- | --- | --- | --- | --- | --- | --- | --- |
| 300 | 10¹⁷ | −0.233 | +810 | +809 | +806 | +808 | +827 | 1.71×10¹³ |
| 300 | 3×10¹⁷ | −0.204 | +716 | +715 | +711 | +714 | +733 | 5.13×10¹³ |
| 300 | 10¹⁸ | −0.173 | +612 | +611 | +608 | +610 | +629 | 1.71×10¹⁴ |
| 300 | 3×10¹⁸ | −0.145 | +517 | +516 | +513 | +515 | +534 | 5.12×10¹⁴ |
| 300 | 10¹⁹ | −0.113 | +413 | +412 | +408 | +411 | +430 | 1.70×10¹⁵ |
| 300 | 3×10¹⁹ | −0.085 | +317 | +316 | +312 | +314 | +334 | 5.00×10¹⁵ |
| 300 | 10²⁰ | −0.052 | +208 | +207 | +203 | +205 | +226 | 1.57×10¹⁶ |
| 300 | 3×10²⁰ | −0.018 | +95 | +95 | +91 | +93 | +118 | 3.84×10¹⁶ |
| 300 | 10²¹ | +0.057 | −140 | −129 | −152 | −144 | −72 | 2.54×10¹⁶ |
| 600 | 10¹⁷ | −0.476 | +827 | +854 | +814 | +827 | +852 | 8.80×10¹² |
| 600 | 3×10¹⁷ | −0.419 | +732 | +760 | +720 | +732 | +757 | 2.64×10¹³ |
| 600 | 10¹⁸ | −0.357 | +629 | +656 | +616 | +629 | +654 | 8.79×10¹³ |
| 600 | 3×10¹⁸ | −0.300 | +534 | +561 | +521 | +534 | +559 | 2.63×10¹⁴ |
| 600 | 10¹⁹ | −0.237 | +430 | +458 | +417 | +430 | +455 | 8.73×10¹⁴ |
| 600 | 3×10¹⁹ | −0.179 | +334 | +363 | +321 | +335 | +360 | 2.58×10¹⁵ |
| 600 | 10²⁰ | −0.114 | +228 | +259 | +213 | +228 | +255 | 8.11×10¹⁵ |
| 600 | 3×10²⁰ | −0.047 | +124 | +169 | +105 | +126 | +157 | 2.03×10¹⁶ |
| 600 | 10²¹ | +0.076 | +41 | +194 | −20 | +108 | +134 | 3.02×10¹⁶ |
| 900 | 10¹⁷ | −0.725 | +834 | +965 | +840 | +890 | +927 | 6.82×10¹² |
| 900 | 3×10¹⁷ | −0.640 | +781 | +874 | +757 | +809 | +845 | 2.03×10¹³ |
| 900 | 10¹⁸ | −0.546 | +682 | +771 | +655 | +707 | +743 | 6.75×10¹³ |
| 900 | 3×10¹⁸ | −0.461 | +588 | +677 | +560 | +613 | +649 | 2.02×10¹⁴ |
| 900 | 10¹⁹ | −0.367 | +484 | +573 | +456 | +509 | +545 | 6.72×10¹⁴ |
| 900 | 3×10¹⁹ | −0.281 | +389 | +480 | +361 | +415 | +451 | 2.00×10¹⁵ |
| 900 | 10²⁰ | −0.184 | +286 | +380 | +257 | +315 | +351 | 6.43×10¹⁵ |
| 900 | 3×10²⁰ | −0.086 | +193 | +299 | +163 | +235 | +270 | 1.76×10¹⁶ |
| 900 | 10²¹ | +0.059 | +124 | +237 | +119 | +220 | +234 | 5.12×10¹⁶ |

With four different tenths of the k-points left out of the fit, the mean S at 300 K and 10¹⁹ holes per cm³ is +410.5, +410.7, +410.7 and +410.6.

With electrons, which are too heavy for band transport, so that these are formal values, BoltzTraP2's sums give the following, with S in μV/K:

| T (K) | Net doping per cm³ | Fermi level into the band (eV) | S xx | S yy | S zz | Mean S | Mean S in the second model | σ/τ (S/(m s)) |
| --- | --- | --- | --- | --- | --- | --- | --- | --- |
| 300 | 10¹⁷ | −0.235 | −843 | −819 | −836 | −838 | −854 | 3.46×10¹³ |
| 300 | 3×10¹⁷ | −0.206 | −748 | −725 | −741 | −743 | −760 | 1.04×10¹⁴ |
| 300 | 10¹⁸ | −0.175 | −644 | −621 | −637 | −639 | −656 | 3.46×10¹⁴ |
| 300 | 3×10¹⁸ | −0.147 | −550 | −526 | −543 | −545 | −561 | 1.04×10¹⁵ |
| 300 | 10¹⁹ | −0.115 | −446 | −422 | −438 | −441 | −457 | 3.44×10¹⁵ |
| 300 | 3×10¹⁹ | −0.087 | −350 | −326 | −343 | −345 | −362 | 1.02×10¹⁶ |
| 300 | 10²⁰ | −0.054 | −244 | −219 | −236 | −239 | −256 | 3.24×10¹⁶ |
| 300 | 3×10²⁰ | −0.021 | −143 | −113 | −133 | −137 | −156 | 8.43×10¹⁶ |
| 300 | 10²¹ | +0.030 | −25 | +36 | −7 | −15 | −35 | 1.56×10¹⁷ |
| 600 | 10¹⁷ | −0.488 | −861 | −842 | −856 | −858 | −911 | 1.78×10¹³ |
| 600 | 3×10¹⁷ | −0.432 | −767 | −752 | −763 | −764 | −833 | 5.34×10¹³ |
| 600 | 10¹⁸ | −0.369 | −664 | −651 | −660 | −661 | −735 | 1.78×10¹⁴ |
| 600 | 3×10¹⁸ | −0.312 | −569 | −557 | −566 | −566 | −642 | 5.34×10¹⁴ |
| 600 | 10¹⁹ | −0.250 | −465 | −454 | −462 | −462 | −538 | 1.77×10¹⁵ |
| 600 | 3×10¹⁹ | −0.193 | −370 | −359 | −367 | −367 | −444 | 5.27×10¹⁵ |
| 600 | 10²⁰ | −0.128 | −264 | −253 | −261 | −261 | −342 | 1.69×10¹⁶ |
| 600 | 3×10²⁰ | −0.065 | −163 | −154 | −161 | −160 | −255 | 4.55×10¹⁶ |
| 600 | 10²¹ | +0.023 | −34 | −52 | −38 | −33 | −209 | 9.68×10¹⁶ |
| 900 | 10¹⁷ | −0.746 | −885 | −988 | −908 | −895 | −1162 | 1.29×10¹³ |
| 900 | 3×10¹⁷ | −0.661 | −792 | −902 | −819 | −804 | −1069 | 3.84×10¹³ |
| 900 | 10¹⁸ | −0.567 | −689 | −800 | −716 | −701 | −966 | 1.28×10¹⁴ |
| 900 | 3×10¹⁸ | −0.482 | −594 | −706 | −621 | −606 | −871 | 3.84×10¹⁴ |
| 900 | 10¹⁹ | −0.388 | −490 | −602 | −517 | −503 | −768 | 1.28×10¹⁵ |
| 900 | 3×10¹⁹ | −0.302 | −395 | −509 | −423 | −408 | −674 | 3.80×10¹⁵ |
| 900 | 10²⁰ | −0.206 | −290 | −412 | −320 | −304 | −575 | 1.23×10¹⁶ |
| 900 | 3×10²⁰ | −0.113 | −193 | −336 | −229 | −211 | −492 | 3.39×10¹⁶ |
| 900 | 10²¹ | +0.016 | −91 | −321 | −152 | −130 | −421 | 8.30×10¹⁶ |

With four different tenths of the k-points left out of the fit, the mean S at 300 K and 10¹⁹ electrons per cm³ is −441.0, −440.5, −440.5 and −440.9.

### Limits

The error bar on a Seebeck coefficient from the bands alone is its largest change when a tenth of the k-points is left out of the fit. That covers the sampling alone, and not the functional or the model. Spin–orbit coupling is left out of S15, though heavy elements make up much of a band edge in the run that relaxed the cell, so that side's mass is uncertain. No power factor is given. The least direct gap is under 0.5 eV in the r²SCAN+rVV10 run that relaxed the cell, so the lightest mass is probably too small. The holes are so heavy that they may hop, and the Seebeck coefficient of a band then doesn't apply. The electrons are so heavy that they may hop, and the Seebeck coefficient of a band then doesn't apply. The bands are taken as rigid, and as they are at 0 K. Whether the crystal can be doped so far, or survives these temperatures, isn't decided here.
